# Simulated properties of Cs16ScGaFeCoH28, polymorph F2 (part 1 of 6)

The nominal charges in Cs16ScGaFeCoH28 are Cs +1, Sc +3, Ga +3, Fe +3, Co +3 and H -1. A structure search gave the polymorphs and their orderings their names. “The learned potential” is the interatomic potential of that search. PET-MAD and PET-OMat are open learned potentials, and are named wherever they're used. Our DFT code, like VASP, is a plane-wave DFT code. These logs supplement a report on the compound, whose other calculations supply the inputs that aren't derived here.

F2-1, one ordering of polymorph F2, as relaxed in r²SCAN+rVV10 with no U, in fractional coordinates:
P1; a 9.902, b 11.521, c 11.872, α 62.3, β 77.8, γ 70.4
Cs 0.235 0.504 0.337
Cs 0.334 0.318 0.098
Cs 0.183 0.718 0.901
Cs 0.305 0.086 0.657
Cs 0.629 0.637 0.860
Cs 0.827 0.430 0.654
Cs 0.912 0.846 0.329
Cs 0.722 0.235 0.152
Cs 0.186 0.026 0.321
Cs 0.357 0.855 0.091
Cs 0.210 0.566 0.660
Cs 0.591 0.150 0.886
Cs 0.853 0.927 0.659
Cs 0.524 0.744 0.471
Cs 0.903 0.347 0.331
Cs 0.793 0.751 0.084
Sc 0.079 0.237 0.931
Ga 0.564 0.332 0.515
Fe 0.981 0.027 0.983
Co 0.978 0.448 0.988
H 0.051 0.867 0.060
H 0.040 0.490 0.067
H 0.533 0.981 0.199
H 0.580 0.482 0.440
H 0.232 0.855 0.619
H 0.131 0.051 0.902
H 0.409 0.562 0.091
H 0.560 0.276 0.416
H 0.575 0.914 0.850
H 0.901 0.187 0.910
H 0.906 0.413 0.907
H 0.831 0.010 0.055
H 0.876 0.079 0.384
H 0.771 0.732 0.595
H 0.017 0.295 0.089
H 0.029 0.066 0.080
H 0.422 0.329 0.606
H 0.246 0.738 0.375
H 0.121 0.313 0.743
H 0.125 0.416 0.916
H 0.277 0.158 0.983
H 0.497 0.470 0.796
H 0.701 0.239 0.598
H 0.944 0.599 0.891
H 0.935 0.983 0.890
H 0.833 0.482 0.060
H 0.884 0.587 0.365
H 0.216 0.237 0.383
Cs has 5 to 9 H at 2.82–3.58 Å (uncounted ones from 3.44); Sc has 8 H at 1.96–2.20 Å; Ga has 4 H at 1.58–1.59 Å; Fe has 6 H at 1.57–1.62 Å; Co has 6 H at 1.53–1.57 Å.
By those neighbours, the Cs polyhedra share corners, edges and faces with one another and form a three-dimensional network; no two Sc share an anion; no two Ga share an anion; no two Fe share an anion; no two Co share an anion. All the bonds between cations and anions together form a three-dimensional network.

F2-2, an ordering of polymorph F2, as relaxed in r²SCAN+rVV10 with no U, in fractional coordinates:
P1; a 9.871, b 11.500, c 11.843, α 62.3, β 77.7, γ 70.7
Cs 0.237 0.503 0.339
Cs 0.333 0.325 0.092
Cs 0.176 0.728 0.900
Cs 0.305 0.086 0.657
Cs 0.625 0.636 0.861
Cs 0.825 0.431 0.655
Cs 0.923 0.841 0.332
Cs 0.721 0.225 0.158
Cs 0.190 0.027 0.320
Cs 0.353 0.858 0.089
Cs 0.219 0.564 0.661
Cs 0.595 0.148 0.888
Cs 0.851 0.926 0.661
Cs 0.528 0.748 0.466
Cs 0.906 0.345 0.334
Cs 0.791 0.753 0.086
Sc 0.076 0.235 0.928
Ga 0.566 0.330 0.517
Fe 0.971 0.451 0.987
Co 0.979 0.029 0.982
H 0.046 0.875 0.060
H 0.034 0.498 0.066
H 0.532 0.986 0.195
H 0.583 0.482 0.446
H 0.238 0.854 0.618
H 0.124 0.050 0.901
H 0.400 0.571 0.088
H 0.562 0.280 0.414
H 0.573 0.914 0.850
H 0.899 0.182 0.908
H 0.904 0.405 0.905
H 0.839 0.006 0.061
H 0.880 0.076 0.386
H 0.768 0.733 0.596
H 0.014 0.290 0.088
H 0.024 0.060 0.083
H 0.423 0.325 0.608
H 0.252 0.737 0.374
H 0.121 0.313 0.741
H 0.122 0.413 0.913
H 0.274 0.160 0.981
H 0.500 0.465 0.800
H 0.702 0.236 0.599
H 0.947 0.607 0.887
H 0.934 0.992 0.888
H 0.825 0.481 0.069
H 0.884 0.587 0.365
H 0.222 0.237 0.380
Cs has 5 to 9 H at 2.81–3.56 Å (uncounted ones from 3.45); Sc has 8 H at 1.96–2.18 Å; Ga has 4 H at 1.58–1.59 Å; Fe has 6 H at 1.58–1.63 Å; Co has 6 H at 1.52–1.57 Å.
By those neighbours, the Cs polyhedra share corners, edges and faces with one another and form a three-dimensional network; no two Sc share an anion; no two Ga share an anion; no two Fe share an anion; no two Co share an anion. All the bonds between cations and anions together form a three-dimensional network.

A calculation below may use another cell or other axes, or relax the structure again.

## Magnetism of Cs16ScGaFeCoH28, polymorph F2

The report has this polymorph's magnetic study, which fixed its Hubbard U as follows.

Our DFT code, linear response in r²SCAN+U, polymorph F2, in a first state, with U in = Co 4.0 eV, Fe 4.0 eV, cell repeated 1×1×1
Crystal: 48 atoms, lattice volume = 1127.018 Å³
Fe (atom 29 and its equivalents): n₀ = 6.0668, χ₀ = -0.1461 eV⁻¹, χ = -0.0883 eV⁻¹, U = 4.479 eV
Co (atom 30 and its equivalents): n₀ = 7.9100, χ₀ = -0.3337 eV⁻¹, χ = -0.1037 eV⁻¹, U = 6.646 eV

Our DFT code, linear response in r²SCAN+U, polymorph F2, in the lowest state of an earlier search, with U in = Co 6.65 eV, Fe 4.48 eV, cell repeated 1×1×1
Crystal: 48 atoms, lattice volume = 1127.018 Å³
Fe (atom 29 and its equivalents): n₀ = 6.7897, χ₀ = -0.3162 eV⁻¹, χ = -0.1082 eV⁻¹, U = 6.080 eV
Co (atom 30 and its equivalents): n₀ = 7.8944, χ₀ = -0.3159 eV⁻¹, χ = -0.1035 eV⁻¹, U = 6.500 eV

Our DFT code, linear response in r²SCAN+U, polymorph F2, in the lowest state of that study, with U in = Co 6.5 eV, Fe 6.08 eV, cell repeated 1×1×1
Crystal: 48 atoms, lattice volume = 1127.018 Å³
Fe (atom 29 and its equivalents): n₀ = 6.7744, χ₀ = -0.2823 eV⁻¹, χ = -0.1036 eV⁻¹, U = 6.112 eV
Co (atom 30 and its equivalents): n₀ = 7.8958, χ₀ = -0.3186 eV⁻¹, χ = -0.1038 eV⁻¹, U = 6.492 eV

U by element, polymorph F2. The U used comes from the state before the last search, as the mean over that element's sites, and the last column is how far it moves when recalculated in that search's lowest state
element  U used (eV)  from             change (eV)
Co       6.5          linear response  -0.01
Fe       6.08         linear response  0.03

## The Hubbard U of Cs16ScGaFeCoH28, polymorph F2

Semilocal functionals spread the electrons of a partly filled d or f shell too far, because each electron partly repels itself. DFT+U adds a penalty on fractional occupations of that shell, and its strength U has to come from somewhere. Here it is calculated in two ways, in VASP 6.6.1 with r²SCAN.

The structure is state F2-1 of polymorph F2. These are its lattice vectors in Å, and its atoms with their fractional coordinates:

```
   9.9016    0.0368    0.0005
   3.8264   10.8669    0.0070
   2.4877    4.9704   10.4911
1 H 0.0507 0.8670 0.0599
2 H 0.0396 0.4903 0.0671
3 H 0.5327 0.9808 0.1992
4 H 0.5805 0.4825 0.4398
5 H 0.2323 0.8546 0.6188
6 H 0.1306 0.0509 0.9024
7 H 0.4094 0.5623 0.0912
8 H 0.5596 0.2763 0.4163
9 H 0.5746 0.9141 0.8495
10 H 0.9015 0.1874 0.9097
11 H 0.9057 0.4128 0.9067
12 H 0.8313 0.0099 0.0553
13 H 0.8764 0.0786 0.3841
14 H 0.7710 0.7315 0.5950
15 H 0.0167 0.2945 0.0889
16 H 0.0288 0.0662 0.0804
17 H 0.4221 0.3287 0.6058
18 H 0.2460 0.7379 0.3747
19 H 0.1206 0.3127 0.7432
20 H 0.1252 0.4158 0.9164
21 H 0.2769 0.1584 0.9834
22 H 0.4973 0.4703 0.7961
23 H 0.7006 0.2391 0.5978
24 H 0.9443 0.5987 0.8910
25 H 0.9353 0.9834 0.8904
26 H 0.8333 0.4817 0.0599
27 H 0.8839 0.5869 0.3649
28 H 0.2159 0.2372 0.3829
29 Sc 0.0795 0.2374 0.9308
30 Fe 0.9807 0.0269 0.9829
31 Co 0.9781 0.4478 0.9880
32 Ga 0.5645 0.3315 0.5148
33 Cs 0.2349 0.5045 0.3367
34 Cs 0.3339 0.3184 0.0981
35 Cs 0.1825 0.7179 0.9012
36 Cs 0.3055 0.0856 0.6574
37 Cs 0.6290 0.6368 0.8597
38 Cs 0.8267 0.4299 0.6539
39 Cs 0.9122 0.8459 0.3286
40 Cs 0.7221 0.2349 0.1521
41 Cs 0.1860 0.0262 0.3209
42 Cs 0.3567 0.8547 0.0914
43 Cs 0.2103 0.5660 0.6597
44 Cs 0.5908 0.1503 0.8861
45 Cs 0.8525 0.9274 0.6593
46 Cs 0.5235 0.7439 0.4712
47 Cs 0.9028 0.3470 0.3307
48 Cs 0.7932 0.7509 0.0842
```

### The U that matches a hybrid functional

A hybrid functional removes part of the same self-interaction error as a U does, with no parameter for each element. So one way to fix U is to ask at which value r²SCAN+U leaves the same moment on the open shell as HSE06 does. That moment measures how far the shell's electrons are shared with its neighbours. All these runs have the cell of 48 atoms, a 2×2×2 k-mesh and a cutoff of 500 eV, so that they can be compared directly. The U has Dudarev's form, in which it stands for U − J, and is the same on every open shell. Every run starts from the orbitals at U = 4 eV, directly or through its neighbours in U, and is restarted if it doesn't settle, sometimes from free atoms. The inputs shown are excerpts, and the cycles shown are the last start's last. HSE06 has PRECFOCK = Fast. In the tables of moments, ion 30 is Fe, ion 31 is Co.

#### r²SCAN+U at U = 0 eV

```
DAV:   9    -0.591478522122E+03   -0.67518E-04   -0.19343E-04  6660   0.130E-01    0.851E-02
DAV:  10    -0.591478534135E+03   -0.12013E-04   -0.23443E-04  5865   0.145E-01
   1 F= -.59147853E+03 E0= -.59147853E+03  d E =-.211376E-21  mag=     1.0000

 magnetization (x)
# of ion       s       p       d       f       tot
   30        0.008   0.020   1.087  -0.000   1.114
   31       -0.000  -0.000  -0.001  -0.000  -0.002
```

| Spin | Highest filled level (eV) | Lowest empty level (eV) |
| --- | --- | --- |
| 1 | 1.0370 | 3.7078 |
| 2 | 1.6725 | 3.1877 |

The gap is 3.1877 − (1.6725) = 1.5152 eV.

#### r²SCAN+U at U = 2 eV

```
DAV:   9    -0.588071750318E+03   -0.64561E-04   -0.24168E-04  7335   0.129E-01    0.965E-02
DAV:  10    -0.588071778687E+03   -0.28369E-04   -0.35670E-04  6915   0.173E-01
   1 F= -.58807178E+03 E0= -.58807178E+03  d E =-.394100E-14  mag=     1.0000

 magnetization (x)
# of ion       s       p       d       f       tot
   30        0.008   0.022   1.126  -0.000   1.155
   31       -0.000  -0.000  -0.002  -0.000  -0.002
```

| Spin | Highest filled level (eV) | Lowest empty level (eV) |
| --- | --- | --- |
| 1 | 1.0357 | 3.7666 |
| 2 | 1.2554 | 3.7133 |

The gap is 3.7133 − (1.2554) = 2.4579 eV.

#### r²SCAN+U at U = 4 eV

```
ENCUT = 500
LASPH = True
LMAXMIX = 6
EDIFF = 4.8e-05
ISMEAR = 0
SIGMA = 0.03
ISPIN = 2
LDAU = True
LDAUTYPE = 2
LDAUL = -1 -1 2 2 -1 -1
LDAUU = 0 0 4 4 0 0
LDAUJ = 0 0 0 0 0 0
METAGGA = R2SCAN
ISTART = 0
ICHARG = 2
```

```
DAV:  25    -0.584817408604E+03   -0.12110E-03   -0.55942E-04  6285   0.138E-01    0.283E-02
DAV:  26    -0.584817453951E+03   -0.45347E-04   -0.10818E-04  5430   0.644E-02
   1 F= -.58481745E+03 E0= -.58481745E+03  d E =-.310820E-78  mag=     1.0000

 magnetization (x)
# of ion       s       p       d       f       tot
   30        0.009   0.024   1.178  -0.000   1.211
   31       -0.000  -0.000  -0.002  -0.000  -0.002
```

| Spin | Highest filled level (eV) | Lowest empty level (eV) |
| --- | --- | --- |
| 1 | 1.0388 | 3.7709 |
| 2 | 1.0408 | 3.7755 |

The gap is 3.7709 − (1.0408) = 2.7301 eV.

#### r²SCAN+U at U = 6 eV

```
DAV:  11    -0.581727884244E+03   -0.54786E-04   -0.10585E-04  5760   0.103E-01    0.303E-02
DAV:  12    -0.581727928438E+03   -0.44194E-04   -0.61843E-05  4755   0.886E-02
   1 F= -.58172793E+03 E0= -.58172793E+03  d E =-.307927E-77  mag=     1.0000

 magnetization (x)
# of ion       s       p       d       f       tot
   30        0.010   0.028   1.248  -0.000   1.286
   31       -0.000  -0.000  -0.003  -0.000  -0.003
```

| Spin | Highest filled level (eV) | Lowest empty level (eV) |
| --- | --- | --- |
| 1 | 1.0430 | 3.7647 |
| 2 | 1.0453 | 3.7723 |

The gap is 3.7647 − (1.0453) = 2.7194 eV.

#### r²SCAN+U at U = 8 eV

```
DAV:  28    -0.578811575149E+03   -0.21007E-03   -0.24829E-03  6540   0.297E-01    0.231E-02
DAV:  29    -0.578811569984E+03    0.51643E-05   -0.25905E-04  5445   0.107E-01
   1 F= -.57881157E+03 E0= -.57881157E+03  d E =-.493087E-77  mag=     1.0000

 magnetization (x)
# of ion       s       p       d       f       tot
   30        0.011   0.033   1.334  -0.000   1.378
   31       -0.000  -0.001  -0.009  -0.000  -0.010
```

| Spin | Highest filled level (eV) | Lowest empty level (eV) |
| --- | --- | --- |
| 1 | 1.0488 | 3.7493 |
| 2 | 1.0529 | 3.7657 |

The gap is 3.7493 − (1.0529) = 2.6964 eV.

#### r²SCAN+U at U = 10 eV

```
DAV:  16    -0.576068972664E+03   -0.22055E-03   -0.77239E-04  7785   0.195E-01    0.289E-02
DAV:  17    -0.576069002741E+03   -0.30077E-04   -0.27219E-05  5280   0.444E-02
   1 F= -.57606900E+03 E0= -.57606900E+03  d E =-.630229E-79  mag=     1.0000

 magnetization (x)
# of ion       s       p       d       f       tot
   30        0.013   0.038   1.416  -0.000   1.467
   31       -0.001  -0.001  -0.032  -0.000  -0.034
```

| Spin | Highest filled level (eV) | Lowest empty level (eV) |
| --- | --- | --- |
| 1 | 1.0552 | 3.7158 |
| 2 | 1.0608 | 3.7605 |

The gap is 3.7158 − (1.0608) = 2.6550 eV.

#### HSE06

```
ENCUT = 500
LASPH = True
LMAXMIX = 6
EDIFF = 0.000192
ISMEAR = 0
SIGMA = 0.03
ISPIN = 2
GGA = PE
LHFCALC = True
HFSCREEN = 0.20787
ISTART = 1
ICHARG = 0
```

```
DAV:   4    -0.195908631222E+03   -0.11707E-05   -0.11344E-04  3648   0.137E-01    0.168E-01
DAV:   5    -0.195908644330E+03   -0.13107E-04   -0.17272E-04  3784   0.118E-01
   1 F= -.19590864E+03 E0= -.19590864E+03  d E =-.816526E-23  mag=     1.0000

 magnetization (x)
# of ion       s       p       d       f       tot
   30        0.007   0.019   1.116  -0.000   1.143
   31       -0.000  -0.000  -0.001  -0.000  -0.001
```

| Spin | Highest filled level (eV) | Lowest empty level (eV) |
| --- | --- | --- |
| 1 | 0.5882 | 4.0833 |
| 2 | 0.5886 | 4.0779 |

The gap is 4.0779 − (0.5886) = 3.4893 eV.

#### Matching

HSE06's gap is 3.4893 eV, and the scan's gaps run from 1.5152 to 2.7301 eV. No two neighbouring runs with a gap and HSE06's spin state lie on either side of it, so the gap fixes no U.

The gap reaches half of HSE06's at U = 0 + 2 × (1.7447 − 1.5152) / (2.4579 − 1.5152) = 0.49 eV. No shell that gets a U is given a lower one, so that the crystal stays clearly an insulator, as it is in HSE06.

Fe's mean moment is 1.1160 μB in HSE06, and 1.0870 and 1.1260 at U = 0 and 2 eV. So U = 0 + 2 × (1.1160 − 1.0870) / (1.1260 − 1.0870) = 1.49 eV. The moment changes by 0.0195 μB per eV there, so its last printed digit is worth 0.05 eV. In quadrature these give ± 0.05 eV, which is numerical only.

Every Co has under 0.3 μB in HSE06, which is too little to match.

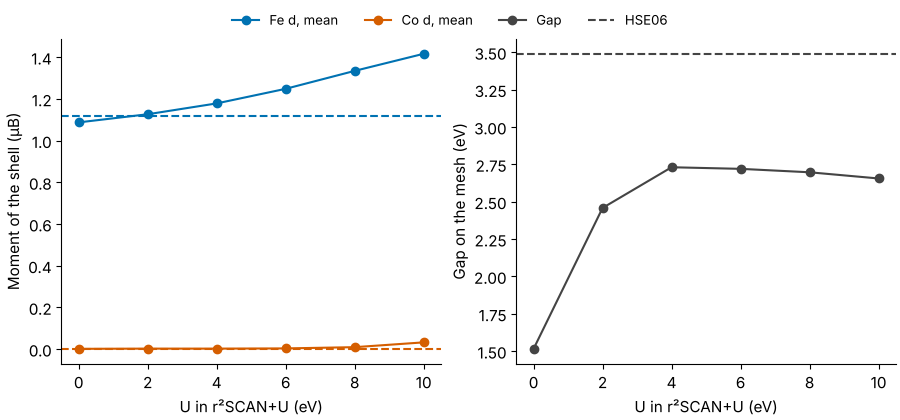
The open shell's moment (left) and the gap (right) in r²SCAN+U against U. The dashed lines are HSE06's values on the same cell and k-mesh.

### Linear response

The exact energy is straight between whole numbers of electrons, and a semilocal functional's is curved. DFT+U assumes that the same should hold for one shell. Linear response measures that curvature. The levels of one atom's shell are lowered by a small amount α, and the shell's electrons N are counted. With the density held the answer is χ₀ = dN/dα, which comes from the orbitals mixing anew, and in a metal also from their refilling. Once the density is self-consistent it is χ, which the electrons' repulsion has made smaller. Then U = 1/χ − 1/χ₀. In VASP the shift is LDAUTYPE = 3, whose LDAUU and LDAUJ lower the two spins' levels. It can't be joined with a U, so the state that answers is plain r²SCAN's. A meta-GGA's potential depends on the kinetic-energy density too, so that is held along with the density. The occupation matrices are held with them, which is why the bare count is read from the table of charges. Only the shifted atom's own answer is inverted, and not the matrix over all sites.

#### Fe (atom 30), in a cell of 48 atoms

The cell is the primitive one, which puts the shifted atom's nearest image 9.9 Å away, and the k-mesh is 2×2×2. The shifted atom is made a species of its own, so these outputs number the ions anew, with it as ion 1.

The main lines of the ground state's input and its cycles, both from its last start if it needed several, the shell's occupation matrix for each spin, and the charges and moments:

```
ENCUT = 500
LASPH = True
LMAXMIX = 6
EDIFF = 9.600000000000001e-07
ISMEAR = 0
SIGMA = 0.03
ISPIN = 2
METAGGA = R2SCAN
LDAU = True
LDAUTYPE = 3
LDAUL = 2 -1 -1 -1 -1 -1
LDAUU = 0 0 0 0 0 0
LDAUJ = 0 0 0 0 0 0
ISTART = 0
ICHARG = 2
```

```
       N       E                     dE             d eps       ncg     rms          rms(c)
DAV:   1     0.247088470883E+04    0.24709E+04   -0.83442E+04  6255   0.129E+03
DAV:   2    -0.196584931985E+03   -0.26675E+04   -0.25215E+04  9525   0.593E+02
DAV:   3    -0.652936713029E+03   -0.45635E+03   -0.45201E+03 10320   0.231E+02
DAV:   4    -0.677165510255E+03   -0.24229E+02   -0.24105E+02  9240   0.566E+01
DAV:   5    -0.678324142937E+03   -0.11586E+01   -0.11547E+01  8595   0.154E+01
DAV:   6    -0.678430310919E+03   -0.10617E+00   -0.10563E+00  8670   0.403E+00    0.459E+01
DAV:   7    -0.606088488522E+03    0.72342E+02   -0.11249E+02  9240   0.996E+01    0.312E+01
DAV:   8    -0.600034184995E+03    0.60543E+01   -0.28392E+01  9735   0.622E+01    0.250E+01
DAV:   9    -0.593215256035E+03    0.68189E+01   -0.13357E+01  8970   0.245E+01    0.173E+01
DAV:  10    -0.591218229620E+03    0.19970E+01   -0.14866E+01  8880   0.159E+01    0.105E+01
DAV:  11    -0.591368639366E+03   -0.15041E+00   -0.15758E+00  9585   0.679E+00    0.846E+00
DAV:  12    -0.591483490287E+03   -0.11485E+00   -0.85655E-01  9060   0.625E+00    0.322E+00
DAV:  13    -0.591478162657E+03    0.53276E-02   -0.20948E-01  8640   0.280E+00    0.174E+00
DAV:  14    -0.591475071669E+03    0.30910E-02   -0.82429E-02  8910   0.150E+00    0.788E-01
DAV:  15    -0.591476667430E+03   -0.15958E-02   -0.18368E-02  8655   0.747E-01    0.644E-01
DAV:  16    -0.591477919520E+03   -0.12521E-02   -0.69790E-03  8505   0.453E-01    0.476E-01
DAV:  17    -0.591477722856E+03    0.19666E-03   -0.36779E-03  8895   0.289E-01    0.147E-01
DAV:  18    -0.591477950754E+03   -0.22790E-03   -0.11765E-03  9345   0.176E-01    0.119E-01
DAV:  19    -0.591478068109E+03   -0.11735E-03   -0.90370E-04  9675   0.190E-01    0.870E-02
DAV:  20    -0.591478184713E+03   -0.11660E-03   -0.11878E-03  8550   0.144E-01    0.580E-02
DAV:  21    -0.591478257383E+03   -0.72670E-04   -0.24670E-04  9375   0.735E-02    0.461E-02
DAV:  22    -0.591478316776E+03   -0.59393E-04   -0.38947E-04  8655   0.816E-02    0.419E-02
DAV:  23    -0.591478393938E+03   -0.77162E-04   -0.97330E-04  9090   0.119E-01    0.372E-02
DAV:  24    -0.591478450190E+03   -0.56251E-04   -0.17969E-03  8910   0.152E-01    0.315E-02
DAV:  25    -0.591478490719E+03   -0.40529E-04   -0.17820E-03  9105   0.150E-01    0.249E-02
DAV:  26    -0.591478514649E+03   -0.23930E-04   -0.14683E-03  8715   0.138E-01    0.189E-02
DAV:  27    -0.591478573759E+03   -0.59110E-04   -0.24498E-04  8400   0.594E-02    0.131E-02
DAV:  28    -0.591478596692E+03   -0.22933E-04   -0.97791E-06  7590   0.165E-02    0.896E-03
DAV:  29    -0.591478595973E+03    0.71880E-06   -0.22761E-05  7365   0.226E-02    0.467E-03
DAV:  30    -0.591478595968E+03    0.49622E-08   -0.26912E-05  6945   0.205E-02    0.254E-03
DAV:  31    -0.591478596000E+03   -0.31352E-07   -0.91356E-06  6030   0.134E-02
   1 F= -.59147860E+03 E0= -.59147860E+03  d E =-.389677E-21  mag=     1.0000
```

```
spin component  1
  0.7315 -0.1378 -0.0139 -0.0961 -0.0153
 -0.1378  0.5899 -0.0379 -0.0516 -0.1219
 -0.0139 -0.0379  0.8617 -0.0360 -0.0049
 -0.0961 -0.0516 -0.0360  0.6053  0.1526
 -0.0153 -0.1219 -0.0049  0.1526  0.6365
spin component  2
  0.6046 -0.1415 -0.1701 -0.0849 -0.0088
 -0.1415  0.5777  0.0778 -0.1085 -0.1255
 -0.1701  0.0778  0.0870  0.1424  0.0551
 -0.0849 -0.1085  0.1424  0.5779  0.1354
 -0.0088 -0.1255  0.0551  0.1354  0.4875
```

```
 total charge
# of ion       s       p       d       f       tot
    1        2.193   6.631   5.727   0.011  14.563

 magnetization (x)
# of ion       s       p       d       f       tot
    1        0.008   0.020   1.087  -0.000   1.114
```

The two traces add to 3.4249 + 2.3347 = 5.7596 d electrons. The table of charges is a slightly different projection, and has 5.727. A run with the density held has this input, and a self-consistent one ICHARG = 1 in place of 11:

```
ENCUT = 500
LASPH = True
LMAXMIX = 6
EDIFF = 9.600000000000001e-07
ISMEAR = 0
SIGMA = 0.03
ISPIN = 2
METAGGA = R2SCAN
LDAU = True
LDAUTYPE = 3
LDAUL = 2 -1 -1 -1 -1 -1
LDAUU = 0.4 0.0 0.0 0.0 0.0 0.0
LDAUJ = 0.4 0.0 0.0 0.0 0.0 0.0
ISTART = 1
ICHARG = 11
```

With the density held, and LDAUU = 0 and LDAUJ = 0, which should give back the ground state:

```
DAV:   5    -0.591478596672E+03   -0.10394E-07   -0.10422E-07  3885   0.388E-03
DAV:   6    -0.591478596681E+03   -0.82691E-08   -0.81926E-08  3465   0.316E-03
   1 F= -.59147860E+03 E0= -.59147860E+03  d E =-.238313E-20  mag=     1.0000

 total charge
# of ion       s       p       d       f       tot
    1        2.193   6.631   5.727   0.011  14.563

 magnetization (x)
# of ion       s       p       d       f       tot
    1        0.008   0.020   1.087  -0.000   1.114
```

With the density held, and LDAUU = 0.4 and LDAUJ = 0.4:

```
DAV:   5    -0.593814559029E+03   -0.13536E-06   -0.13531E-06  4950   0.479E-03
DAV:   6    -0.593814559052E+03   -0.22948E-07   -0.23013E-07  4215   0.325E-03
   1 F= -.59381456E+03 E0= -.59381456E+03  d E =-.686276E-82  mag=     1.0000

 total charge
# of ion       s       p       d       f       tot
    1        2.193   6.631   5.887   0.011  14.722

 magnetization (x)
# of ion       s       p       d       f       tot
    1        0.008   0.020   1.085  -0.000   1.113
```

With the density held, and LDAUU = -0.4 and LDAUJ = -0.4:

```
DAV:   5    -0.589207899948E+03   -0.34137E-06   -0.34129E-06  5475   0.868E-03
DAV:   6    -0.589207900001E+03   -0.53220E-07   -0.53225E-07  4365   0.580E-03
   1 F= -.58920790E+03 E0= -.58920790E+03  d E =-.156495E-17  mag=     1.0000

 total charge
# of ion       s       p       d       f       tot
    1        2.193   6.632   5.561   0.011  14.397

 magnetization (x)
# of ion       s       p       d       f       tot
    1        0.008   0.020   1.089  -0.000   1.116
```

Self-consistent, with LDAUU = 0.4 and LDAUJ = 0.4:

```
DAV:   9    -0.593789248943E+03   -0.68314E-07   -0.74543E-06  7110   0.172E-02    0.962E-03
DAV:  10    -0.593789249064E+03   -0.12029E-06   -0.29852E-06  6210   0.141E-02
   1 F= -.59378925E+03 E0= -.59378925E+03  d E =-.464492E-14  mag=     1.0000

spin component  1
  0.7340 -0.1364 -0.0137 -0.0951 -0.0152
 -0.1364  0.5949 -0.0375 -0.0513 -0.1206
 -0.0137 -0.0375  0.8629 -0.0354 -0.0048
 -0.0951 -0.0513 -0.0354  0.6100  0.1509
 -0.0152 -0.1206 -0.0048  0.1509  0.6395
spin component  2
  0.6085 -0.1404 -0.1704 -0.0843 -0.0087
 -0.1404  0.5813  0.0789 -0.1076 -0.1250
 -0.1704  0.0789  0.0870  0.1423  0.0546
 -0.0843 -0.1076  0.1423  0.5818  0.1349
 -0.0087 -0.1250  0.0546  0.1349  0.4940
```

The traces are 3.4413 + 2.3526 = 5.7939.

Self-consistent, with LDAUU = -0.4 and LDAUJ = -0.4:

```
DAV:   9    -0.589181736040E+03    0.36248E-05   -0.16446E-05  7065   0.292E-02    0.131E-02
DAV:  10    -0.589181736270E+03   -0.22965E-06   -0.70966E-06  7620   0.169E-02
   1 F= -.58918174E+03 E0= -.58918174E+03  d E =-.101270E-10  mag=     1.0000

spin component  1
  0.7290 -0.1392 -0.0140 -0.0971 -0.0154
 -0.1392  0.5850 -0.0383 -0.0518 -0.1232
 -0.0140 -0.0383  0.8604 -0.0366 -0.0051
 -0.0971 -0.0518 -0.0366  0.6005  0.1543
 -0.0154 -0.1232 -0.0051  0.1543  0.6335
spin component  2
  0.6006 -0.1425 -0.1699 -0.0856 -0.0089
 -0.1425  0.5741  0.0770 -0.1094 -0.1258
 -0.1699  0.0770  0.0869  0.1422  0.0552
 -0.0856 -0.1094  0.1422  0.5740  0.1358
 -0.0089 -0.1258  0.0552  0.1358  0.4810
```

The traces are 3.4084 + 2.3166 = 5.7250.

With the density held, and LDAUU = 0.2 and LDAUJ = 0.2:

```
DAV:   5    -0.592638592498E+03   -0.50051E-07   -0.49842E-07  4515   0.497E-03
DAV:   6    -0.592638592514E+03   -0.16076E-07   -0.16431E-07  3960   0.353E-03
   1 F= -.59263859E+03 E0= -.59263859E+03  d E =-.410878E-33  mag=     1.0000

 total charge
# of ion       s       p       d       f       tot
    1        2.193   6.631   5.808   0.011  14.644

 magnetization (x)
# of ion       s       p       d       f       tot
    1        0.008   0.020   1.086  -0.000   1.114
```

With the density held, and LDAUU = -0.2 and LDAUJ = -0.2:

```
DAV:   5    -0.590334907270E+03   -0.67550E-07   -0.67024E-07  4710   0.392E-03
DAV:   6    -0.590334907286E+03   -0.15687E-07   -0.16097E-07  4005   0.445E-03
   1 F= -.59033491E+03 E0= -.59033491E+03  d E =-.316671E-54  mag=     1.0000

 total charge
# of ion       s       p       d       f       tot
    1        2.193   6.631   5.645   0.011  14.481

 magnetization (x)
# of ion       s       p       d       f       tot
    1        0.008   0.020   1.087  -0.000   1.115
```

Self-consistent, with LDAUU = 0.2 and LDAUJ = 0.2:

```
DAV:   9    -0.592632199679E+03   -0.18593E-06   -0.14197E-06  6000   0.832E-03    0.341E-03
DAV:  10    -0.592632199707E+03   -0.27499E-07   -0.61575E-07  4365   0.725E-03
   1 F= -.59263220E+03 E0= -.59263220E+03  d E =-.546581E-26  mag=     1.0000

spin component  1
  0.7327 -0.1371 -0.0138 -0.0956 -0.0152
 -0.1371  0.5924 -0.0377 -0.0514 -0.1212
 -0.0138 -0.0377  0.8623 -0.0357 -0.0048
 -0.0956 -0.0514 -0.0357  0.6077  0.1517
 -0.0152 -0.1212 -0.0048  0.1517  0.6380
spin component  2
  0.6065 -0.1409 -0.1703 -0.0846 -0.0088
 -0.1409  0.5795  0.0785 -0.1081 -0.1253
 -0.1703  0.0785  0.0870  0.1423  0.0548
 -0.0846 -0.1081  0.1423  0.5798  0.1352
 -0.0088 -0.1253  0.0548  0.1352  0.4908
```

The traces are 3.4331 + 2.3436 = 5.7767.

Self-consistent, with LDAUU = -0.2 and LDAUJ = -0.2:

```
DAV:   9    -0.590328442160E+03    0.80153E-06   -0.35795E-06  7065   0.129E-02    0.565E-03
DAV:  10    -0.590328442349E+03   -0.18873E-06   -0.80416E-07  4830   0.722E-03
   1 F= -.59032844E+03 E0= -.59032844E+03  d E =-.563065E-15  mag=     1.0000

spin component  1
  0.7302 -0.1385 -0.0139 -0.0966 -0.0153
 -0.1385  0.5875 -0.0381 -0.0517 -0.1225
 -0.0139 -0.0381  0.8610 -0.0363 -0.0050
 -0.0966 -0.0517 -0.0363  0.6029  0.1535
 -0.0153 -0.1225 -0.0050  0.1535  0.6350
spin component  2
  0.6025 -0.1420 -0.1700 -0.0853 -0.0089
 -0.1420  0.5759  0.0775 -0.1089 -0.1257
 -0.1700  0.0775  0.0869  0.1423  0.0551
 -0.0853 -0.1089  0.1423  0.5760  0.1356
 -0.0089 -0.1257  0.0551  0.1356  0.4843
```

The traces are 3.4166 + 2.3256 = 5.7422.

With the density held, and LDAUU = 0.4 and LDAUJ = -0.4:

```
DAV:   5    -0.591947324984E+03   -0.23739E-06   -0.23735E-06  5130   0.646E-03
DAV:   6    -0.591947325023E+03   -0.39279E-07   -0.39326E-07  4320   0.458E-03
   1 F= -.59194733E+03 E0= -.59194733E+03  d E =-.156495E-17  mag=     1.0000

 total charge
# of ion       s       p       d       f       tot
    1        2.193   6.631   5.722   0.011  14.558

 magnetization (x)
# of ion       s       p       d       f       tot
    1        0.008   0.020   1.250  -0.000   1.277
```

With the density held, and LDAUU = -0.4 and LDAUJ = 0.4:

```
DAV:   5    -0.591075133993E+03   -0.23914E-06   -0.23925E-06  5295   0.701E-03
DAV:   6    -0.591075134030E+03   -0.36791E-07   -0.36913E-07  4260   0.447E-03
   1 F= -.59107513E+03 E0= -.59107513E+03  d E =-.686276E-82  mag=     1.0000

 total charge
# of ion       s       p       d       f       tot
    1        2.193   6.631   5.726   0.011  14.561

 magnetization (x)
# of ion       s       p       d       f       tot
    1        0.008   0.021   0.924  -0.000   0.952
```

Self-consistent, with LDAUU = 0.4 and LDAUJ = -0.4:

```
DAV:  19    -0.591975744793E+03   -0.99905E-06   -0.88768E-07  4800   0.670E-03    0.168E-03
DAV:  20    -0.591975744914E+03   -0.12108E-06   -0.95367E-07  4080   0.686E-03
   1 F= -.59197574E+03 E0= -.59197574E+03  d E =-.846933E-16  mag=     1.0000

spin component  1
  0.7578 -0.1243 -0.0131 -0.0864 -0.0136
 -0.1243  0.6286 -0.0334 -0.0453 -0.1106
 -0.0131 -0.0334  0.8716 -0.0313 -0.0042
 -0.0864 -0.0453 -0.0313  0.6433  0.1380
 -0.0136 -0.1106 -0.0042  0.1380  0.6736
spin component  2
  0.5722 -0.1483 -0.1683 -0.0876 -0.0074
 -0.1483  0.5414  0.0675 -0.1139 -0.1291
 -0.1683  0.0675  0.0880  0.1428  0.0590
 -0.0876 -0.1139  0.1428  0.5396  0.1383
 -0.0074 -0.1291  0.0590  0.1383  0.4401
```

The traces are 3.5749 + 2.1813 = 5.7562.

Self-consistent, with LDAUU = -0.4 and LDAUJ = 0.4:

```
DAV:  10    -0.591104529919E+03   -0.37774E-05   -0.15600E-05  7365   0.185E-02    0.591E-03
DAV:  11    -0.591104530571E+03   -0.65173E-06   -0.34736E-06  5520   0.116E-02
   1 F= -.59110453E+03 E0= -.59110453E+03  d E =-.455065E-67  mag=     1.0000

spin component  1
  0.7027 -0.1498 -0.0142 -0.1051 -0.0172
 -0.1498  0.5524 -0.0419 -0.0579 -0.1317
 -0.0142 -0.0419  0.8504 -0.0409 -0.0061
 -0.1051 -0.0579 -0.0409  0.5677  0.1653
 -0.0172 -0.1317 -0.0061  0.1653  0.5964
spin component  2
  0.6383 -0.1308 -0.1705 -0.0770 -0.0073
 -0.1308  0.6128  0.0833 -0.1005 -0.1188
 -0.1705  0.0833  0.0880  0.1463  0.0551
 -0.0770 -0.1005  0.1463  0.6130  0.1266
 -0.0073 -0.1188  0.0551  0.1266  0.5380
```

The traces are 3.2696 + 2.4901 = 5.7597.

For shifts of ±0.4 eV, χ₀ = (5.887 − 5.561) / 0.8 = 0.40750 and χ = (5.7939 − 5.7250) / 0.8 = 0.08613 electrons per eV. So U = 1/χ − 1/χ₀ = 11.61 − 2.45 = 9.16 eV, which the rounding of the printed numbers leaves uncertain by 0.02.

The energy falls by Nα + χα²/2, so the last cycles' energies give the same quantities by another road: χ₀ = (2 × (-591.4785967) − (-593.8145591) − (-589.2079000)) / 0.4² = 0.40791, and χ = (2 × (-591.4785960) − (-593.7892491) − (-589.1817363)) / 0.4² = 0.08621. From these U = 9.15 eV.

For shifts of ±0.2 eV, χ₀ = (5.808 − 5.645) / 0.4 = 0.40750 and χ = (5.7767 − 5.7422) / 0.4 = 0.08625 electrons per eV. So U = 1/χ − 1/χ₀ = 11.59 − 2.45 = 9.14 eV, which the rounding of the printed numbers leaves uncertain by 0.04.

The energy falls by Nα + χα²/2, so the last cycles' energies give the same quantities by another road: χ₀ = (2 × (-591.4785967) − (-592.6385925) − (-590.3349073)) / 0.2² = 0.40766, and χ = (2 × (-591.4785960) − (-592.6321997) − (-590.3284423)) / 0.2² = 0.08625. From these U = 9.14 eV.

For Hund's J the two spins are counted apart. With the density held they are half the sum and half the difference of the charge and the moment.

| Run | Lowering of ↑ (eV) | Of ↓ (eV) | ↑ electrons | ↓ electrons |
| --- | --- | --- | --- | --- |
| bare | 0.4 | 0.4 | 3.4860 | 2.4010 |
| bare | -0.4 | -0.4 | 3.3250 | 2.2360 |
| bare | 0.4 | -0.4 | 3.4860 | 2.2360 |
| bare | -0.4 | 0.4 | 3.3250 | 2.4010 |
| screened | 0.4 | 0.4 | 3.4413 | 2.3526 |
| screened | -0.4 | -0.4 | 3.4084 | 2.3166 |
| screened | 0.4 | -0.4 | 3.5749 | 2.1813 |
| screened | -0.4 | 0.4 | 3.2696 | 2.4901 |

Half the sum of the two kinds of shift's slopes is the answer to ↑ alone, and half their difference that to ↓ alone. With a row for each spin that answers and a column for each that is shifted, χ₀ = [[0.2012, 0.0000], [0.0000, 0.2062]] and χ = [[0.2114, -0.1702], [-0.1705, 0.2155]]. Then f = χ⁻¹ − χ₀⁻¹ = [[8.07, 10.30], [10.32, 7.94]] eV, and J = (f↑↓ + f↓↑ − f↑↑ − f↓↓) / 4 = 1.15 eV. With no numerical error f↑↓ and f↓↑ would be equal. That formula weighs the two spins equally. Under opposite shifts they really change by a = 0.3816 and b = -0.3860 per eV, and with those weights J = −((f↑↑ − f↓↑)a + (f↑↓ − f↓↓)b) / (2(a − b)) = 1.15 eV. The latter is the one quoted, and moving the printed numbers at random by their rounding moves it by 0.003 eV.

#### Co (atom 31), in a cell of 48 atoms

The cell is the primitive one, which puts the shifted atom's nearest image 9.9 Å away, and the k-mesh is 2×2×2. The shifted atom is made a species of its own, so these outputs number the ions anew, with it as ion 1.

The main lines of the ground state's input and its cycles, both from its last start if it needed several, the shell's occupation matrix for each spin, and the charges and moments:

```
ENCUT = 500
LASPH = True
LMAXMIX = 6
EDIFF = 9.600000000000001e-07
ISMEAR = 0
SIGMA = 0.03
ISPIN = 2
METAGGA = R2SCAN
LDAU = True
LDAUTYPE = 3
LDAUL = 2 -1 -1 -1 -1 -1
LDAUU = 0 0 0 0 0 0
LDAUJ = 0 0 0 0 0 0
ISTART = 0
ICHARG = 2
```

```
       N       E                     dE             d eps       ncg     rms          rms(c)
DAV:   1     0.247088470883E+04    0.24709E+04   -0.83442E+04  6255   0.129E+03
DAV:   2    -0.196584931998E+03   -0.26675E+04   -0.25215E+04  9525   0.593E+02
DAV:   3    -0.652936713078E+03   -0.45635E+03   -0.45201E+03 10320   0.231E+02
DAV:   4    -0.677165510249E+03   -0.24229E+02   -0.24105E+02  9240   0.566E+01
DAV:   5    -0.678324142934E+03   -0.11586E+01   -0.11547E+01  8595   0.154E+01
DAV:   6    -0.678430310918E+03   -0.10617E+00   -0.10563E+00  8670   0.403E+00    0.459E+01
DAV:   7    -0.606088488289E+03    0.72342E+02   -0.11249E+02  9240   0.996E+01    0.312E+01
DAV:   8    -0.600034185086E+03    0.60543E+01   -0.28392E+01  9735   0.622E+01    0.250E+01
DAV:   9    -0.593215256039E+03    0.68189E+01   -0.13357E+01  8970   0.245E+01    0.173E+01
DAV:  10    -0.591218229649E+03    0.19970E+01   -0.14866E+01  8880   0.159E+01    0.105E+01
DAV:  11    -0.591368639422E+03   -0.15041E+00   -0.15758E+00  9585   0.679E+00    0.846E+00
DAV:  12    -0.591483490256E+03   -0.11485E+00   -0.85655E-01  9060   0.625E+00    0.322E+00
DAV:  13    -0.591478162673E+03    0.53276E-02   -0.20948E-01  8640   0.280E+00    0.174E+00
DAV:  14    -0.591475071666E+03    0.30910E-02   -0.82429E-02  8910   0.150E+00    0.788E-01
DAV:  15    -0.591476667427E+03   -0.15958E-02   -0.18368E-02  8655   0.747E-01    0.644E-01
DAV:  16    -0.591477919526E+03   -0.12521E-02   -0.69790E-03  8505   0.453E-01    0.476E-01
DAV:  17    -0.591477722857E+03    0.19667E-03   -0.36779E-03  8895   0.289E-01    0.147E-01
DAV:  18    -0.591477950755E+03   -0.22790E-03   -0.11765E-03  9345   0.176E-01    0.119E-01
DAV:  19    -0.591478068110E+03   -0.11736E-03   -0.90371E-04  9675   0.190E-01    0.870E-02
DAV:  20    -0.591478184714E+03   -0.11660E-03   -0.11878E-03  8550   0.144E-01    0.580E-02
DAV:  21    -0.591478257383E+03   -0.72669E-04   -0.24669E-04  9375   0.735E-02    0.461E-02
DAV:  22    -0.591478316776E+03   -0.59393E-04   -0.38948E-04  8655   0.816E-02    0.419E-02
DAV:  23    -0.591478393938E+03   -0.77162E-04   -0.97326E-04  9090   0.119E-01    0.372E-02
DAV:  24    -0.591478450186E+03   -0.56248E-04   -0.17971E-03  8910   0.152E-01    0.315E-02
DAV:  25    -0.591478490719E+03   -0.40534E-04   -0.17820E-03  9105   0.150E-01    0.249E-02
DAV:  26    -0.591478514667E+03   -0.23948E-04   -0.14677E-03  8715   0.137E-01    0.189E-02
DAV:  27    -0.591478573757E+03   -0.59090E-04   -0.24505E-04  8400   0.594E-02    0.131E-02
DAV:  28    -0.591478596690E+03   -0.22934E-04   -0.97815E-06  7590   0.165E-02    0.896E-03
DAV:  29    -0.591478595975E+03    0.71596E-06   -0.22736E-05  7365   0.226E-02    0.467E-03
DAV:  30    -0.591478595968E+03    0.66466E-08   -0.26903E-05  6960   0.205E-02    0.254E-03
DAV:  31    -0.591478596000E+03   -0.32396E-07   -0.91302E-06  6030   0.133E-02
   1 F= -.59147860E+03 E0= -.59147860E+03  d E =-.389644E-21  mag=     1.0000
```

```
spin component  1
  0.6460 -0.0217 -0.0111 -0.1960  0.0210
 -0.0217  0.5341  0.0562 -0.0125 -0.1525
 -0.0111  0.0562  0.8282 -0.0189  0.0267
 -0.1960 -0.0125 -0.0189  0.6440  0.0300
  0.0210 -0.1525  0.0267  0.0300  0.7498
spin component  2
  0.6469 -0.0223 -0.0115 -0.1954  0.0216
 -0.0223  0.5342  0.0555 -0.0126 -0.1525
 -0.0115  0.0555  0.8283 -0.0191  0.0265
 -0.1954 -0.0126 -0.0191  0.6442  0.0306
  0.0216 -0.1525  0.0265  0.0306  0.7500
```

```
 total charge
# of ion       s       p       d       f       tot
    1        2.225   6.514   6.770   0.010  15.519

 magnetization (x)
# of ion       s       p       d       f       tot
    1       -0.000  -0.000  -0.001  -0.000  -0.002
```

The two traces add to 3.4021 + 3.4036 = 6.8057 d electrons. The table of charges is a slightly different projection, and has 6.770. A run with the density held has this input, and a self-consistent one ICHARG = 1 in place of 11:

```
ENCUT = 500
LASPH = True
LMAXMIX = 6
EDIFF = 9.600000000000001e-07
ISMEAR = 0
SIGMA = 0.03
ISPIN = 2
METAGGA = R2SCAN
LDAU = True
LDAUTYPE = 3
LDAUL = 2 -1 -1 -1 -1 -1
LDAUU = 0.4 0.0 0.0 0.0 0.0 0.0
LDAUJ = 0.4 0.0 0.0 0.0 0.0 0.0
ISTART = 1
ICHARG = 11
```

With the density held, and LDAUU = 0 and LDAUJ = 0, which should give back the ground state:

```
DAV:   5    -0.591478596672E+03   -0.10659E-07   -0.10416E-07  3885   0.388E-03
DAV:   6    -0.591478596680E+03   -0.78871E-08   -0.81858E-08  3555   0.316E-03
   1 F= -.59147860E+03 E0= -.59147860E+03  d E =-.240066E-20  mag=     1.0000

 total charge
# of ion       s       p       d       f       tot
    1        2.225   6.514   6.770   0.010  15.519

 magnetization (x)
# of ion       s       p       d       f       tot
    1       -0.000  -0.000  -0.001  -0.000  -0.002
```

With the density held, and LDAUU = 0.4 and LDAUJ = 0.4:

```
DAV:   5    -0.594233638211E+03   -0.74222E-07   -0.74135E-07  4800   0.435E-03
DAV:   6    -0.594233638226E+03   -0.15447E-07   -0.15395E-07  4290   0.280E-03
   1 F= -.59423364E+03 E0= -.59423364E+03  d E =-.587012E-20  mag=     1.0000

 total charge
# of ion       s       p       d       f       tot
    1        2.225   6.513   6.932   0.010  15.681

 magnetization (x)
# of ion       s       p       d       f       tot
    1       -0.000  -0.000  -0.002  -0.000  -0.002
```

With the density held, and LDAUU = -0.4 and LDAUJ = -0.4:

```
DAV:   5    -0.588790266526E+03   -0.26015E-06   -0.26007E-06  4905   0.715E-03
DAV:   6    -0.588790266577E+03   -0.51332E-07   -0.51362E-07  4335   0.834E-03
   1 F= -.58879027E+03 E0= -.58879027E+03  d E =-.944357E-21  mag=     1.0000

 total charge
# of ion       s       p       d       f       tot
    1        2.225   6.514   6.598   0.010  15.348

 magnetization (x)
# of ion       s       p       d       f       tot
    1       -0.000  -0.000  -0.001  -0.000  -0.002
```

Self-consistent, with LDAUU = 0.4 and LDAUJ = 0.4:

```
DAV:   9    -0.594207358300E+03   -0.29512E-06   -0.37253E-07  4530   0.975E-03    0.121E-03
DAV:  10    -0.594207358847E+03   -0.54650E-06   -0.28457E-07  4335   0.534E-03
   1 F= -.59420736E+03 E0= -.59420736E+03  d E =-.470779E-24  mag=     1.0000

spin component  1
  0.6497 -0.0215 -0.0111 -0.1941  0.0209
 -0.0215  0.5388  0.0556 -0.0123 -0.1510
 -0.0111  0.0556  0.8300 -0.0185  0.0265
 -0.1941 -0.0123 -0.0185  0.6476  0.0298
  0.0209 -0.1510  0.0265  0.0298  0.7523
spin component  2
  0.6505 -0.0221 -0.0114 -0.1935  0.0214
 -0.0221  0.5389  0.0550 -0.0125 -0.1510
 -0.0114  0.0550  0.8301 -0.0188  0.0262
 -0.1935 -0.0125 -0.0188  0.6479  0.0303
  0.0214 -0.1510  0.0262  0.0303  0.7526
```

The traces are 3.4184 + 3.4200 = 6.8384.

Self-consistent, with LDAUU = -0.4 and LDAUJ = -0.4:

```
DAV:   9    -0.588762961724E+03    0.68875E-06   -0.36950E-07  4620   0.960E-03    0.159E-03
DAV:  10    -0.588762961400E+03    0.32405E-06   -0.37806E-07  4665   0.749E-03
   1 F= -.58876296E+03 E0= -.58876296E+03  d E =-.197428E-16  mag=     1.0000

spin component  1
  0.6424 -0.0219 -0.0112 -0.1979  0.0211
 -0.0219  0.5294  0.0567 -0.0126 -0.1540
 -0.0112  0.0567  0.8263 -0.0192  0.0270
 -0.1979 -0.0126 -0.0192  0.6403  0.0303
  0.0211 -0.1540  0.0270  0.0303  0.7472
spin component  2
  0.6433 -0.0226 -0.0116 -0.1972  0.0218
 -0.0226  0.5295  0.0560 -0.0127 -0.1541
 -0.0116  0.0560  0.8264 -0.0195  0.0267
 -0.1972 -0.0127 -0.0195  0.6406  0.0309
  0.0218 -0.1541  0.0267  0.0309  0.7475
```

The traces are 3.3856 + 3.3873 = 6.7729.

With the density held, and LDAUU = 0.2 and LDAUJ = 0.2:

```
DAV:   5    -0.592847991073E+03   -0.40152E-07   -0.39969E-07  4485   0.500E-03
DAV:   6    -0.592847991084E+03   -0.11183E-07   -0.11373E-07  3975   0.282E-03
   1 F= -.59284799E+03 E0= -.59284799E+03  d E =-.281348E-20  mag=     1.0000

 total charge
# of ion       s       p       d       f       tot
    1        2.225   6.513   6.852   0.010  15.601

 magnetization (x)
# of ion       s       p       d       f       tot
    1       -0.000  -0.000  -0.001  -0.000  -0.002
```

With the density held, and LDAUU = -0.2 and LDAUJ = -0.2:

```
DAV:   5    -0.590125870970E+03   -0.62879E-07   -0.62864E-07  4515   0.450E-03
DAV:   6    -0.590125870985E+03   -0.15156E-07   -0.15213E-07  3975   0.438E-03
   1 F= -.59012587E+03 E0= -.59012587E+03  d E =-.927659E-21  mag=     1.0000

 total charge
# of ion       s       p       d       f       tot
    1        2.225   6.514   6.685   0.010  15.434

 magnetization (x)
# of ion       s       p       d       f       tot
    1       -0.000  -0.000  -0.001  -0.000  -0.002
```

Self-consistent, with LDAUU = 0.2 and LDAUJ = 0.2:

```
DAV:   9    -0.592841337912E+03   -0.93005E-07   -0.35138E-07  4005   0.598E-03    0.799E-04
DAV:  10    -0.592841338169E+03   -0.25622E-06   -0.14782E-07  4020   0.473E-03
   1 F= -.59284134E+03 E0= -.59284134E+03  d E =-.569852E-22  mag=     1.0000

spin component  1
  0.6478 -0.0216 -0.0111 -0.1951  0.0209
 -0.0216  0.5365  0.0559 -0.0124 -0.1517
 -0.0111  0.0559  0.8291 -0.0187  0.0266
 -0.1951 -0.0124 -0.0187  0.6458  0.0299
  0.0209 -0.1517  0.0266  0.0299  0.7511
spin component  2
  0.6487 -0.0222 -0.0115 -0.1944  0.0215
 -0.0222  0.5365  0.0552 -0.0126 -0.1518
 -0.0115  0.0552  0.8292 -0.0190  0.0263
 -0.1944 -0.0126 -0.0190  0.6460  0.0304
  0.0215 -0.1518  0.0263  0.0304  0.7513
```

The traces are 3.4103 + 3.4117 = 6.8220.

Self-consistent, with LDAUU = -0.2 and LDAUJ = -0.2:

```
DAV:   9    -0.590119137735E+03    0.17998E-06   -0.37131E-07  4395   0.679E-03    0.587E-04
DAV:  10    -0.590119137598E+03    0.13683E-06   -0.15525E-07  4155   0.445E-03
   1 F= -.59011914E+03 E0= -.59011914E+03  d E =-.375933E-18  mag=     1.0000

spin component  1
  0.6442 -0.0218 -0.0112 -0.1969  0.0210
 -0.0218  0.5318  0.0564 -0.0125 -0.1533
 -0.0112  0.0564  0.8272 -0.0190  0.0269
 -0.1969 -0.0125 -0.0190  0.6422  0.0302
  0.0210 -0.1533  0.0269  0.0302  0.7485
spin component  2
  0.6451 -0.0224 -0.0116 -0.1963  0.0217
 -0.0224  0.5318  0.0557 -0.0127 -0.1533
 -0.0116  0.0557  0.8273 -0.0193  0.0266
 -0.1963 -0.0127 -0.0193  0.6424  0.0308
  0.0217 -0.1533  0.0266  0.0308  0.7488
```

The traces are 3.3939 + 3.3954 = 6.7893.

With the density held, and LDAUU = 0.4 and LDAUJ = -0.4:

```
DAV:   5    -0.591511361607E+03   -0.15659E-06   -0.15672E-06  4950   0.595E-03
DAV:   6    -0.591511361642E+03   -0.34986E-07   -0.35017E-07  4425   0.567E-03
   1 F= -.59151136E+03 E0= -.59151136E+03  d E =-.944357E-21  mag=     1.0000

 total charge
# of ion       s       p       d       f       tot
    1        2.225   6.514   6.765   0.010  15.514

 magnetization (x)
# of ion       s       p       d       f       tot
    1       -0.000  -0.001   0.165  -0.000   0.165
```

With the density held, and LDAUU = -0.4 and LDAUJ = 0.4:

```
DAV:   5    -0.591512543129E+03   -0.17761E-06   -0.17748E-06  4755   0.554E-03
DAV:   6    -0.591512543160E+03   -0.31541E-07   -0.31739E-07  4200   0.547E-03
   1 F= -.59151254E+03 E0= -.59151254E+03  d E =-.587012E-20  mag=     1.0000

 total charge
# of ion       s       p       d       f       tot
    1        2.225   6.514   6.765   0.010  15.514

 magnetization (x)
# of ion       s       p       d       f       tot
    1       -0.000   0.000  -0.168   0.000  -0.168
```

Self-consistent, with LDAUU = 0.4 and LDAUJ = -0.4:

```
DAV:   9    -0.591544257085E+03    0.28504E-06   -0.19379E-06  5940   0.951E-03    0.246E-03
DAV:  10    -0.591544256934E+03    0.15066E-06   -0.96567E-07  5445   0.816E-03
   1 F= -.59154426E+03 E0= -.59154426E+03  d E =-.118230E-16  mag=     1.0000

spin component  1
  0.6824 -0.0189 -0.0101 -0.1756  0.0198
 -0.0189  0.5828  0.0504 -0.0111 -0.1359
 -0.0101  0.0504  0.8455 -0.0157  0.0241
 -0.1756 -0.0111 -0.0157  0.6802  0.0271
  0.0198 -0.1359  0.0241  0.0271  0.7750
spin component  2
  0.6103 -0.0248 -0.0122 -0.2125  0.0224
 -0.0248  0.4874  0.0599 -0.0136 -0.1668
 -0.0122  0.0599  0.8079 -0.0228  0.0284
 -0.2125 -0.0136 -0.0228  0.6082  0.0333
  0.0224 -0.1668  0.0284  0.0333  0.7237
```

The traces are 3.5659 + 3.2375 = 6.8034.

Self-consistent, with LDAUU = -0.4 and LDAUJ = 0.4:

```
DAV:   9    -0.591545429646E+03    0.27923E-06   -0.18119E-06  6225   0.992E-03    0.263E-03
DAV:  10    -0.591545429352E+03    0.29407E-06   -0.40632E-07  4815   0.658E-03
   1 F= -.59154543E+03 E0= -.59154543E+03  d E =-.365839E-16  mag=     1.0000

spin component  1
  0.6095 -0.0240 -0.0117 -0.2132  0.0216
 -0.0240  0.4873  0.0609 -0.0135 -0.1667
 -0.0117  0.0609  0.8078 -0.0225  0.0288
 -0.2132 -0.0135 -0.0225  0.6080  0.0326
  0.0216 -0.1667  0.0288  0.0326  0.7233
spin component  2
  0.6832 -0.0195 -0.0104 -0.1750  0.0202
 -0.0195  0.5829  0.0499 -0.0113 -0.1359
 -0.0104  0.0499  0.8456 -0.0159  0.0239
 -0.1750 -0.0113 -0.0159  0.6805  0.0276
  0.0202 -0.1359  0.0239  0.0276  0.7751
```

The traces are 3.2359 + 3.5673 = 6.8032.

For shifts of ±0.4 eV, χ₀ = (6.932 − 6.598) / 0.8 = 0.41750 and χ = (6.8384 − 6.7729) / 0.8 = 0.08188 electrons per eV. So U = 1/χ − 1/χ₀ = 12.21 − 2.40 = 9.82 eV, which the rounding of the printed numbers leaves uncertain by 0.02.

The energy falls by Nα + χα²/2, so the last cycles' energies give the same quantities by another road: χ₀ = (2 × (-591.4785967) − (-594.2336382) − (-588.7902666)) / 0.4² = 0.41695, and χ = (2 × (-591.4785960) − (-594.2073588) − (-588.7629614)) / 0.4² = 0.08205. From these U = 9.79 eV.

For shifts of ±0.2 eV, χ₀ = (6.852 − 6.685) / 0.4 = 0.41750 and χ = (6.8220 − 6.7893) / 0.4 = 0.08175 electrons per eV. So U = 1/χ − 1/χ₀ = 12.23 − 2.40 = 9.84 eV, which the rounding of the printed numbers leaves uncertain by 0.05.

The energy falls by Nα + χα²/2, so the last cycles' energies give the same quantities by another road: χ₀ = (2 × (-591.4785967) − (-592.8479911) − (-590.1258710)) / 0.2² = 0.41672, and χ = (2 × (-591.4785960) − (-592.8413382) − (-590.1191376)) / 0.2² = 0.08209. From these U = 9.78 eV.

For Hund's J the two spins are counted apart. With the density held they are half the sum and half the difference of the charge and the moment.

| Run | Lowering of ↑ (eV) | Of ↓ (eV) | ↑ electrons | ↓ electrons |
| --- | --- | --- | --- | --- |
| bare | 0.4 | 0.4 | 3.4650 | 3.4670 |
| bare | -0.4 | -0.4 | 3.2985 | 3.2995 |
| bare | 0.4 | -0.4 | 3.4650 | 3.3000 |
| bare | -0.4 | 0.4 | 3.2985 | 3.4665 |
| screened | 0.4 | 0.4 | 3.4184 | 3.4200 |
| screened | -0.4 | -0.4 | 3.3856 | 3.3873 |
| screened | 0.4 | -0.4 | 3.5659 | 3.2375 |
| screened | -0.4 | 0.4 | 3.2359 | 3.5673 |

Half the sum of the two kinds of shift's slopes is the answer to ↑ alone, and half their difference that to ↓ alone. With a row for each spin that answers and a column for each that is shifted, χ₀ = [[0.2081, 0.0000], [0.0006, 0.2088]] and χ = [[0.2268, -0.1858], [-0.1857, 0.2266]]. Then f = χ⁻¹ − χ₀⁻¹ = [[8.62, 11.00], [11.01, 8.64]] eV, and J = (f↑↓ + f↓↑ − f↑↑ − f↓↓) / 4 = 1.19 eV. With no numerical error f↑↓ and f↓↑ would be equal. That formula weighs the two spins equally. Under opposite shifts they really change by a = 0.4125 and b = -0.4123 per eV, and with those weights J = −((f↑↑ − f↓↑)a + (f↑↓ − f↓↓)b) / (2(a − b)) = 1.19 eV. The latter is the one quoted, and moving the printed numbers at random by their rounding moves it by 0.003 eV.

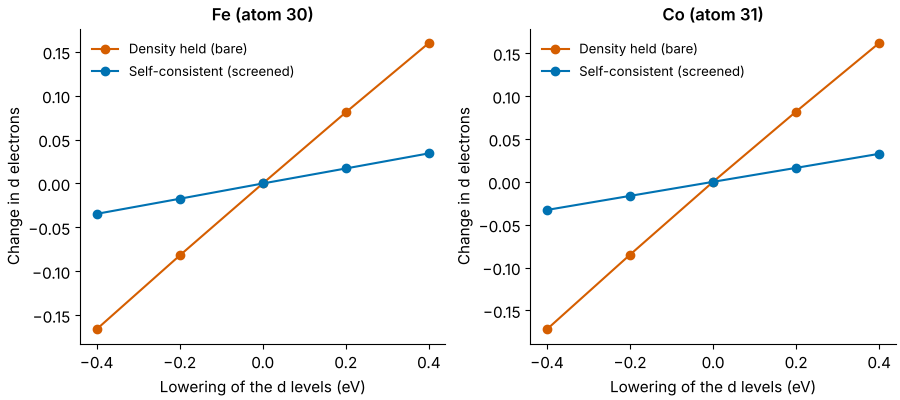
The electrons that one atom's shell gains as its levels are lowered, in the cell of 48 atoms. U is the inverse slope of the screened line less that of the bare one.

#### Results of the linear response

Fe (atom 30) has U = 9.16 eV in the cell of 48 atoms, from the counts. Its errors are 0.02 eV from the printed digits, 0.01 eV from the difference between counts and energies, 0.01 eV from halving the shift (by the energies), or 0.02 eV in quadrature. Its J is 1.15 ± 0.01 eV, with 0.00 from the printed digits, 0.00 from the weighting of the spins.

Co (atom 31) has U = 9.82 eV in the cell of 48 atoms, from the counts. Its errors are 0.02 eV from the printed digits, 0.03 eV from the difference between counts and energies, 0.01 eV from halving the shift (by the energies), or 0.04 eV in quadrature. Its J is 1.19 ± 0.01 eV, with 0.00 from the printed digits, 0.00 from the weighting of the spins.

### The U that is adopted

All of this crystal's polymorphs share one U for each element, so that their results can be compared. It was fixed on polymorph F2, and is rounded to 0.1 eV. Fe takes the U that matches HSE06's moment, since a d shell's sharing of electrons with its neighbours sets bond lengths and magnetic couplings. Co gets none.

| Element | U (eV) | Fixed by |
| --- | --- | --- |
| Fe | 1.5 | HSE06's moment |

### Wall times of this state's scan and responses

```
VASP, r²SCAN's ground state, from free atoms: 48 atoms, 2×2×2 k-mesh, 1225 s with any restarts, on 60 CPU cores
VASP, r²SCAN, with the density held, after a shift of 0 eV on atom 30: 48 atoms, 2×2×2 k-mesh, 154 s with any restarts, on 60 CPU cores
VASP, r²SCAN, with the density held, after a shift of 0.4 eV on atom 30: 48 atoms, 2×2×2 k-mesh, 191 s with any restarts, on 60 CPU cores
VASP, r²SCAN, with the density held, after a shift of -0.4 eV on atom 30: 48 atoms, 2×2×2 k-mesh, 194 s with any restarts, on 60 CPU cores
VASP, r²SCAN, self-consistent, after a shift of 0.4 eV on atom 30: 48 atoms, 2×2×2 k-mesh, 376 s with any restarts, on 60 CPU cores
VASP, r²SCAN, self-consistent, after a shift of -0.4 eV on atom 30: 48 atoms, 2×2×2 k-mesh, 377 s with any restarts, on 60 CPU cores
VASP, r²SCAN, with the density held, after a shift of 0.2 eV on atom 30: 48 atoms, 2×2×2 k-mesh, 190 s with any restarts, on 60 CPU cores
VASP, r²SCAN, with the density held, after a shift of -0.2 eV on atom 30: 48 atoms, 2×2×2 k-mesh, 220 s with any restarts, on 60 CPU cores
VASP, r²SCAN, self-consistent, after a shift of 0.2 eV on atom 30: 48 atoms, 2×2×2 k-mesh, 383 s with any restarts, on 60 CPU cores
VASP, r²SCAN, self-consistent, after a shift of -0.2 eV on atom 30: 48 atoms, 2×2×2 k-mesh, 352 s with any restarts, on 60 CPU cores
VASP, r²SCAN, with the density held, after opposite shifts of 0.4 eV on atom 30: 48 atoms, 2×2×2 k-mesh, 191 s with any restarts, on 60 CPU cores
VASP, r²SCAN, with the density held, after opposite shifts of -0.4 eV on atom 30: 48 atoms, 2×2×2 k-mesh, 189 s with any restarts, on 60 CPU cores
VASP, r²SCAN, self-consistent, after opposite shifts of 0.4 eV on atom 30: 48 atoms, 2×2×2 k-mesh, 672 s with any restarts, on 60 CPU cores
VASP, r²SCAN, self-consistent, after opposite shifts of -0.4 eV on atom 30: 48 atoms, 2×2×2 k-mesh, 405 s with any restarts, on 60 CPU cores
VASP, r²SCAN's ground state, from free atoms: 48 atoms, 2×2×2 k-mesh, 1079 s with any restarts, on 60 CPU cores
VASP, r²SCAN, with the density held, after a shift of 0 eV on atom 31: 48 atoms, 2×2×2 k-mesh, 141 s with any restarts, on 60 CPU cores
VASP, r²SCAN, with the density held, after a shift of 0.4 eV on atom 31: 48 atoms, 2×2×2 k-mesh, 171 s with any restarts, on 60 CPU cores
VASP, r²SCAN, with the density held, after a shift of -0.4 eV on atom 31: 48 atoms, 2×2×2 k-mesh, 169 s with any restarts, on 60 CPU cores
VASP, r²SCAN, self-consistent, after a shift of 0.4 eV on atom 31: 48 atoms, 2×2×2 k-mesh, 321 s with any restarts, on 60 CPU cores
VASP, r²SCAN, self-consistent, after a shift of -0.4 eV on atom 31: 48 atoms, 2×2×2 k-mesh, 312 s with any restarts, on 60 CPU cores
VASP, r²SCAN, with the density held, after a shift of 0.2 eV on atom 31: 48 atoms, 2×2×2 k-mesh, 166 s with any restarts, on 60 CPU cores
VASP, r²SCAN, with the density held, after a shift of -0.2 eV on atom 31: 48 atoms, 2×2×2 k-mesh, 183 s with any restarts, on 60 CPU cores
VASP, r²SCAN, self-consistent, after a shift of 0.2 eV on atom 31: 48 atoms, 2×2×2 k-mesh, 308 s with any restarts, on 60 CPU cores
VASP, r²SCAN, self-consistent, after a shift of -0.2 eV on atom 31: 48 atoms, 2×2×2 k-mesh, 305 s with any restarts, on 60 CPU cores
VASP, r²SCAN, with the density held, after opposite shifts of 0.4 eV on atom 31: 48 atoms, 2×2×2 k-mesh, 170 s with any restarts, on 60 CPU cores
VASP, r²SCAN, with the density held, after opposite shifts of -0.4 eV on atom 31: 48 atoms, 2×2×2 k-mesh, 171 s with any restarts, on 60 CPU cores
VASP, r²SCAN, self-consistent, after opposite shifts of 0.4 eV on atom 31: 48 atoms, 2×2×2 k-mesh, 336 s with any restarts, on 60 CPU cores
VASP, r²SCAN, self-consistent, after opposite shifts of -0.4 eV on atom 31: 48 atoms, 2×2×2 k-mesh, 329 s with any restarts, on 60 CPU cores
VASP, HSE06, begun from r²SCAN+U's orbitals: 48 atoms, 2×2×2 k-mesh, 9340 s with any restarts, on 32 CPU cores (AMD EPYC)
```

### Limits

The open shells' moments start parallel. That need not be the lowest spin order, so gaps in another order or on another k-mesh will differ. There is no spin–orbit coupling, and the atoms are held where r²SCAN+rVV10 put them. The runs leave out rVV10. A U belongs to the projectors on which it acts, here those of VASP's Fe_sv_GW, Co_sv_GW, and doesn't carry over to another code or another PAW file. A matched U is a fit to HSE06, and the linear response's is a curvature of r²SCAN's energy, so the two need not agree, and neither's error covers their difference. The scan gives the same U to every open shell, so its gaps answer to those shells together. The response is from one cell only, whose size is untested, for Fe (atom 30), Co (atom 31). Every Co has under 0.3 μB in HSE06, which is too little to match.

## Charges and bonding of Cs16ScGaFeCoH28 in polymorph F2

Values are weighted means over 2 orderings of this polymorph, ordering F2-1 (P1) (64%) and ordering F2-2 (P1) (36%), which together stand for 100% of its weight at 300 K. Each one's share includes the orderings that it stands for, which have no DFT of their own.

Bader's analysis divides space at the surfaces across which the electron density has no gradient, so that each nucleus has a basin. The basins were found in the density of all electrons, rebuilt from the projector-augmented waves, with the weights of Yu and Trinkle in critic2. The smooth valence density was then added up in them, since a grid can't resolve the cusps at the nuclei.

### Ordering F2-1 (P1)

The cell has 48 atoms, and these vectors in Å, which fix the axes x, y and z and all fractional coordinates: a₁ = (9.9016, 0.0368, 0.0005); a₂ = (3.8264, 10.8669, 0.0070); a₃ = (2.4877, 4.9704, 10.4911). The density is that of r²SCAN+rVV10 in VASP at 600 eV, on a 2×2×2 mesh of k-points, and is tabulated on a grid of 180×200×200 points. A Hubbard U − J of 1.5 eV on the d shell of Fe is added, as calculated in VASP for this composition, chosen within the range tried to match HSE06's moment, and the structure is kept as it was relaxed, without a U and with the relaxation's own spins. The spins are parallel, as in the relaxation, which need not be the lowest order.

```
       N       E                     dE             d eps       ncg     rms          rms(c)
DAV:   1     0.259453572817E+04    0.25945E+04   -0.92492E+04  7005   0.151E+03
DAV:   2    -0.148824323542E+03   -0.27434E+04   -0.25808E+04  9525   0.618E+02
DAV:   3    -0.635590206115E+03   -0.48677E+03   -0.48177E+03 10380   0.249E+02
DAV:   4    -0.665902360781E+03   -0.30312E+02   -0.30177E+02  8955   0.632E+01
DAV:   5    -0.667672810755E+03   -0.17704E+01   -0.17634E+01  9585   0.200E+01
DAV:   6    -0.667794261948E+03   -0.12145E+00   -0.12109E+00  7455   0.459E+00    0.456E+01
DAV:   7    -0.595507085648E+03    0.72287E+02   -0.10931E+02  9330   0.109E+02    0.285E+01
DAV:   8    -0.589395089034E+03    0.61120E+01   -0.20796E+01 10050   0.608E+01    0.241E+01
DAV:   9    -0.581534071345E+03    0.78610E+01   -0.32028E+01  8805   0.318E+01    0.152E+01
DAV:  10    -0.581510904177E+03    0.23167E-01   -0.10994E+01  9480   0.204E+01    0.109E+01
DAV:  11    -0.581445664245E+03    0.65240E-01   -0.81297E-01  9420   0.585E+00    0.836E+00
DAV:  12    -0.581513849968E+03   -0.68186E-01   -0.71289E-01  9330   0.655E+00    0.292E+00
DAV:  13    -0.581514512933E+03   -0.66296E-03   -0.19779E-01  9105   0.327E+00    0.134E+00
DAV:  14    -0.581503286345E+03    0.11227E-01   -0.55763E-02  9780   0.146E+00    0.952E-01
DAV:  15    -0.581503377022E+03   -0.90677E-04   -0.83360E-03  8250   0.443E-01    0.888E-01
DAV:  16    -0.581504947069E+03   -0.15700E-02   -0.47975E-03  8835   0.608E-01    0.523E-01
DAV:  17    -0.581503814590E+03    0.11325E-02   -0.63829E-03  8880   0.905E-01    0.188E-01
DAV:  18    -0.581503823442E+03   -0.88528E-05   -0.24631E-03  9060   0.341E-01    0.143E-01
DAV:  19    -0.581503881447E+03   -0.58005E-04   -0.41273E-04  9195   0.151E-01    0.958E-02
DAV:  20    -0.581503976720E+03   -0.95272E-04   -0.11980E-03  8445   0.177E-01    0.551E-02
DAV:  21    -0.581504072947E+03   -0.96227E-04   -0.49110E-04  8880   0.983E-02    0.451E-02
DAV:  22    -0.581504124912E+03   -0.51965E-04   -0.19564E-04  6105   0.756E-02    0.395E-02
DAV:  23    -0.581504209796E+03   -0.84884E-04   -0.40123E-04  7140   0.940E-02    0.374E-02
DAV:  24    -0.581504319572E+03   -0.10978E-03   -0.99257E-04  6885   0.136E-01    0.322E-02
DAV:  25    -0.581504387942E+03   -0.68370E-04   -0.34415E-04  6885   0.879E-02    0.307E-02
DAV:  26    -0.581504485665E+03   -0.97723E-04   -0.10469E-03  6870   0.137E-01    0.294E-02
DAV:  27    -0.581504616038E+03   -0.13037E-03   -0.91706E-03  7860   0.379E-01    0.354E-02
DAV:  28    -0.581504763167E+03   -0.14713E-03   -0.13878E-03  7575   0.151E-01    0.258E-02
DAV:  29    -0.581504823740E+03   -0.60573E-04   -0.43487E-04  7215   0.903E-02    0.192E-02
DAV:  30    -0.581504852681E+03   -0.28941E-04   -0.21897E-03  7185   0.187E-01    0.155E-02
DAV:  31    -0.581504873497E+03   -0.20816E-04   -0.18075E-03  7485   0.174E-01    0.126E-02
DAV:  32    -0.581504909256E+03   -0.35758E-04   -0.76473E-05  6210   0.438E-02    0.804E-03
DAV:  33    -0.581504912734E+03   -0.34781E-05   -0.19702E-05  4545   0.322E-02
   1 F= -.58150491E+03 E0= -.58150491E+03  d E =-.327172E-64  mag=     1.0000
```

This is critic2's table, with the atoms in order of atomic number. Volumes are in bohr³, each of 0.14818 Å³. The last column has the valence electrons in each basin, and the columns cp, ncp and mult, which label the sites, aren't used. Nor are Pop and Lap, the sums of the whole density and its Laplacian, which the cusps spoil.

```
* Integrated atomic properties
# Integrable properties 1 to 4
# Id   cp   ncp   Name  Z   mult     Volume            Pop             Lap          electrons
  1    1    1      H    1   --   7.52034717E+01  1.47488929E+00 -1.77826899E+00  1.47486918E+00
  2    2    2      H    1   --   6.94098172E+01  1.41374294E+00 -1.14886084E-01  1.41372296E+00
  3    3    3      H    1   --   1.65840584E+02  1.76014367E+00 -4.37037087E-01  1.76014250E+00
  4    4    4      H    1   --   1.04554392E+02  1.45799333E+00 -4.40100634E+00  1.45738955E+00
  5    5    5      H    1   --   1.53329176E+02  1.75882156E+00 -3.84610279E+00  1.75882972E+00
  6    6    6      H    1   --   6.91672712E+01  1.50377885E+00  1.02902859E+00  1.50378486E+00
  7    7    7      H    1   --   1.46805948E+02  1.75177852E+00  4.29185492E-01  1.75181044E+00
  8    8    8      H    1   --   1.15826420E+02  1.44310894E+00  6.35834280E-01  1.44248917E+00
  9    9    9      H    1   --   1.36188711E+02  1.75329255E+00 -6.37502651E+00  1.75331435E+00
  10   10   10     H    1   --   6.86189300E+01  1.50463364E+00 -6.35175542E-01  1.50462980E+00
  11   11   11     H    1   --   6.36699975E+01  1.46982377E+00 -1.45933710E+00  1.46982031E+00
  12   12   12     H    1   --   6.26036935E+01  1.44464335E+00 -3.17346833E+00  1.44462834E+00
  13   13   13     H    1   --   1.20436472E+02  1.73254664E+00 -5.04284604E+00  1.73252247E+00
  14   14   14     H    1   --   1.49503060E+02  1.75324545E+00 -4.94826000E+00  1.75323784E+00
  15   15   15     H    1   --   6.01449044E+01  1.46392301E+00  1.48381376E+00  1.46392580E+00
  16   16   16     H    1   --   6.37377978E+01  1.51589059E+00  3.58540983E-01  1.51589943E+00
  17   17   17     H    1   --   8.50236668E+01  1.45527450E+00  2.62772903E-01  1.45462972E+00
  18   18   18     H    1   --   1.20486188E+02  1.74730487E+00 -8.21979927E+00  1.74729788E+00
  19   19   19     H    1   --   1.10187124E+02  1.68978446E+00  4.97009047E-03  1.68978385E+00
  20   20   20     H    1   --   5.71580281E+01  1.44747327E+00 -1.21454697E+00  1.44747261E+00
  21   21   21     H    1   --   9.98924154E+01  1.68205969E+00  2.71906003E-02  1.68206108E+00
  22   22   22     H    1   --   1.53269713E+02  1.75878294E+00  1.84832789E-01  1.75880067E+00
  23   23   23     H    1   --   8.96376074E+01  1.47379856E+00 -1.13027984E-01  1.47317894E+00
  24   24   24     H    1   --   7.48483355E+01  1.39711231E+00  3.74683082E-01  1.39707803E+00
  25   25   25     H    1   --   9.37133758E+01  1.46168785E+00  4.45733779E-01  1.46169528E+00
  26   26   26     H    1   --   6.93491562E+01  1.41023848E+00 -1.86042985E+00  1.41021181E+00
  27   27   27     H    1   --   1.31369894E+02  1.74979161E+00  3.45069462E+00  1.74978393E+00
  28   28   28     H    1   --   1.48884641E+02  1.75035803E+00 -2.18684334E+00  1.75034178E+00
  29   29   29     Sc   21  --   7.29080257E+01  1.88918036E+01  2.05673334E+00  9.17167614E+00
  30   30   30     Fe   26  --   8.24256900E+01  2.45067324E+01  9.48299661E-02  1.53199435E+01
  31   31   31     Co   27  --   8.06020368E+01  2.60181398E+01 -9.67255143E-02  1.66136286E+01
  32   32   32     Ga   31  --   1.18977465E+02  2.98450223E+01 -5.48838146E-01  1.20320626E+01
  33   33   33     Cs   55  --   2.82681320E+02  5.27819446E+01  1.44884735E+00  8.22679573E+00
  34   34   34     Cs   55  --   2.53633257E+02  5.26228892E+01 -2.67254152E+00  8.24252557E+00
  35   35   35     Cs   55  --   2.63965143E+02  5.28822045E+01  8.00658532E+00  8.22957245E+00
  36   36   36     Cs   55  --   3.20828845E+02  5.26621054E+01  9.11100343E-02  8.20176758E+00
  37   37   37     Cs   55  --   2.70102947E+02  5.28315485E+01 -1.50329634E-01  8.24861795E+00
  38   38   38     Cs   55  --   2.77954931E+02  5.39010109E+01  1.61751666E+00  8.22009211E+00
  39   39   39     Cs   55  --   2.63145179E+02  5.40466340E+01  4.44701833E+00  8.24354168E+00
  40   40   40     Cs   55  --   2.72077881E+02  5.28510018E+01  3.70710401E+00  8.21039815E+00
  41   41   41     Cs   55  --   2.51964172E+02  5.26403494E+01  6.88690224E-01  8.24754959E+00
  42   42   42     Cs   55  --   2.69411847E+02  5.35317314E+01  3.31464237E+00  8.23647033E+00
  43   43   43     Cs   55  --   2.73264149E+02  6.32584491E+01  4.00974818E+00  8.22070026E+00
  44   44   44     Cs   55  --   2.62677621E+02  5.27165006E+01  6.83055898E+00  8.22157852E+00
  45   45   45     Cs   55  --   3.01175675E+02  5.25725840E+01 -1.51884990E+00  8.21681730E+00
  46   46   46     Cs   55  --   2.90620929E+02  5.43377677E+01  5.85798536E+00  8.22575571E+00
  47   47   47     Cs   55  --   2.64011700E+02  5.25954481E+01  1.92351649E-01  8.23611879E+00
  48   48   48     Cs   55  --   2.74206346E+02  5.62586857E+01 -2.57655794E-01  8.21103374E+00
------------------------------------------------------------------------------------------------
  Sum                            7.60549595E+03  1.00597848E+03 -6.67821909E-11  2.28999999E+02
```

critic2 took 21.6 s, reading the grids included, with 16 threads (Intel(R) Xeon(R) Processor).

The basins hold 229.000 of the cell's 229 valence electrons, and fill 1127.02 of its 1127.02 Å³. An atom's charge is the valence count that the calculation gives it, less the electrons N in its basin. Its radius is that of a sphere of the basin's volume.

The moments are sums of VASP's spin density in soft-edged spheres round the atoms, as large as can be without overlapping (radii Fe 0.71 Å). They miss the spin between the spheres, so they can lie below VASP's projected moments.

| Site | Atoms | Fractional position | Valence | N | Charge (e) | Volume (Å³) | Radius (Å) | Moment in a sphere (μB) |
| --- | --- | --- | --- | --- | --- | --- | --- | --- |
| Cs1 | 1 | 0.235 0.504 0.337 | 9 | 8.227 | +0.773 | 41.89 | 2.15 | 0.00 |
| Cs2 | 1 | 0.334 0.318 0.098 | 9 | 8.242 | +0.758 | 37.58 | 2.08 | 0.00 |
| Cs3 | 1 | 0.183 0.718 0.901 | 9 | 8.230 | +0.770 | 39.12 | 2.11 | 0.00 |
| Cs4 | 1 | 0.305 0.086 0.657 | 9 | 8.202 | +0.798 | 47.54 | 2.25 | 0.00 |
| Cs5 | 1 | 0.629 0.637 0.860 | 9 | 8.249 | +0.751 | 40.03 | 2.12 | 0.00 |
| Cs6 | 1 | 0.827 0.430 0.654 | 9 | 8.220 | +0.780 | 41.19 | 2.14 | 0.00 |
| Cs7 | 1 | 0.912 0.846 0.329 | 9 | 8.243 | +0.757 | 38.99 | 2.10 | 0.00 |
| Cs8 | 1 | 0.722 0.235 0.152 | 9 | 8.210 | +0.790 | 40.32 | 2.13 | 0.00 |
| Cs9 | 1 | 0.186 0.026 0.321 | 9 | 8.248 | +0.752 | 37.34 | 2.07 | 0.00 |
| Cs10 | 1 | 0.357 0.855 0.091 | 9 | 8.236 | +0.764 | 39.92 | 2.12 | 0.00 |
| Cs11 | 1 | 0.210 0.566 0.660 | 9 | 8.221 | +0.779 | 40.49 | 2.13 | 0.00 |
| Cs12 | 1 | 0.591 0.150 0.886 | 9 | 8.222 | +0.778 | 38.92 | 2.10 | 0.00 |
| Cs13 | 1 | 0.853 0.927 0.659 | 9 | 8.217 | +0.783 | 44.63 | 2.20 | 0.00 |
| Cs14 | 1 | 0.524 0.744 0.471 | 9 | 8.226 | +0.774 | 43.07 | 2.17 | 0.00 |
| Cs15 | 1 | 0.903 0.347 0.331 | 9 | 8.236 | +0.764 | 39.12 | 2.11 | 0.00 |
| Cs16 | 1 | 0.793 0.751 0.084 | 9 | 8.211 | +0.789 | 40.63 | 2.13 | 0.00 |
| Sc | 1 | 0.079 0.237 0.931 | 11 | 9.172 | +1.828 | 10.80 | 1.37 | -0.02 |
| Ga | 1 | 0.564 0.332 0.515 | 13 | 12.032 | +0.968 | 17.63 | 1.61 | 0.00 |
| Fe | 1 | 0.981 0.027 0.983 | 16 | 15.320 | +0.680 | 12.21 | 1.43 | +0.89 |
| Co | 1 | 0.978 0.448 0.988 | 17 | 16.614 | +0.386 | 11.94 | 1.42 | 0.00 |
| H1 | 1 | 0.051 0.867 0.060 | 1 | 1.475 | -0.475 | 11.14 | 1.39 | -0.02 |
| H2 | 1 | 0.040 0.490 0.067 | 1 | 1.414 | -0.414 | 10.29 | 1.35 | 0.00 |
| H3 | 1 | 0.533 0.981 0.199 | 1 | 1.760 | -0.760 | 24.58 | 1.80 | 0.00 |
| H4 | 1 | 0.580 0.482 0.440 | 1 | 1.457 | -0.457 | 15.49 | 1.55 | 0.00 |
| H5 | 1 | 0.232 0.855 0.619 | 1 | 1.759 | -0.759 | 22.72 | 1.76 | 0.00 |
| H6 | 1 | 0.131 0.051 0.902 | 1 | 1.504 | -0.504 | 10.25 | 1.35 | -0.01 |
| H7 | 1 | 0.409 0.562 0.091 | 1 | 1.752 | -0.752 | 21.75 | 1.73 | 0.00 |
| H8 | 1 | 0.560 0.276 0.416 | 1 | 1.442 | -0.442 | 17.16 | 1.60 | 0.00 |
| H9 | 1 | 0.575 0.914 0.850 | 1 | 1.753 | -0.753 | 20.18 | 1.69 | 0.00 |
| H10 | 1 | 0.901 0.187 0.910 | 1 | 1.505 | -0.505 | 10.17 | 1.34 | -0.01 |
| H11 | 1 | 0.906 0.413 0.907 | 1 | 1.470 | -0.470 | 9.43 | 1.31 | 0.00 |
| H12 | 1 | 0.831 0.010 0.055 | 1 | 1.445 | -0.445 | 9.28 | 1.30 | -0.02 |
| H13 | 1 | 0.876 0.079 0.384 | 1 | 1.732 | -0.732 | 17.85 | 1.62 | 0.00 |
| H14 | 1 | 0.771 0.732 0.595 | 1 | 1.753 | -0.753 | 22.15 | 1.74 | 0.00 |
| H15 | 1 | 0.017 0.295 0.089 | 1 | 1.464 | -0.464 | 8.91 | 1.29 | 0.00 |
| H16 | 1 | 0.029 0.066 0.080 | 1 | 1.516 | -0.516 | 9.44 | 1.31 | -0.01 |
| H17 | 1 | 0.422 0.329 0.606 | 1 | 1.455 | -0.455 | 12.60 | 1.44 | 0.00 |
| H18 | 1 | 0.246 0.738 0.375 | 1 | 1.747 | -0.747 | 17.85 | 1.62 | 0.00 |
| H19 | 1 | 0.121 0.313 0.743 | 1 | 1.690 | -0.690 | 16.33 | 1.57 | 0.00 |
| H20 | 1 | 0.125 0.416 0.916 | 1 | 1.448 | -0.448 | 8.47 | 1.26 | 0.00 |
| H21 | 1 | 0.277 0.158 0.983 | 1 | 1.682 | -0.682 | 14.80 | 1.52 | 0.00 |
| H22 | 1 | 0.497 0.470 0.796 | 1 | 1.759 | -0.759 | 22.71 | 1.76 | 0.00 |
| H23 | 1 | 0.701 0.239 0.598 | 1 | 1.473 | -0.473 | 13.28 | 1.47 | 0.00 |
| H24 | 1 | 0.944 0.599 0.891 | 1 | 1.397 | -0.397 | 11.09 | 1.38 | 0.00 |
| H25 | 1 | 0.935 0.983 0.890 | 1 | 1.462 | -0.462 | 13.89 | 1.49 | -0.02 |
| H26 | 1 | 0.833 0.482 0.060 | 1 | 1.410 | -0.410 | 10.28 | 1.35 | 0.00 |
| H27 | 1 | 0.884 0.587 0.365 | 1 | 1.750 | -0.750 | 19.47 | 1.67 | 0.00 |
| H28 | 1 | 0.216 0.237 0.383 | 1 | 1.750 | -0.750 | 22.06 | 1.74 | 0.00 |

For an error bar the charges were found again in r²SCAN+U with lighter settings: 500 eV, a 1×1×1 mesh, a grid of 144×160×180 points and no rVV10.

```
* Integrated atomic properties
# Integrable properties 1 to 4
# Id   cp   ncp   Name  Z   mult     Volume            Pop             Lap          electrons
  1    1    1      H    1   --   7.50081404E+01  1.47143400E+00  1.55361022E+00  1.47158141E+00
  2    2    2      H    1   --   6.93809593E+01  1.41453990E+00  8.04475900E-02  1.41459374E+00
  3    3    3      H    1   --   1.65506163E+02  1.76471083E+00  1.75991332E-01  1.76457006E+00
  4    4    4      H    1   --   1.04058264E+02  1.45285854E+00  4.83002628E+00  1.45231705E+00
  5    5    5      H    1   --   1.53600267E+02  1.76292141E+00 -2.03566352E+00  1.76299525E+00
  6    6    6      H    1   --   6.91058057E+01  1.50130541E+00 -4.92455799E+00  1.50130194E+00
  7    7    7      H    1   --   1.46902544E+02  1.75523319E+00  8.30428447E+00  1.75504639E+00
  8    8    8      H    1   --   1.15738724E+02  1.44307847E+00  3.07005170E+00  1.44260815E+00
  9    9    9      H    1   --   1.36148126E+02  1.75648837E+00 -1.13170615E+01  1.75637556E+00
  10   10   10     H    1   --   6.83044640E+01  1.50177797E+00  2.36387394E+00  1.50186362E+00
  11   11   11     H    1   --   6.37548075E+01  1.47014859E+00 -3.69797085E-01  1.47017060E+00
  12   12   12     H    1   --   6.25813591E+01  1.44176504E+00 -4.92032451E+00  1.44172806E+00
  13   13   13     H    1   --   1.20701327E+02  1.73674949E+00 -1.21995607E+00  1.73690106E+00
  14   14   14     H    1   --   1.49710266E+02  1.75449486E+00 -5.83773689E-01  1.75457613E+00
  15   15   15     H    1   --   6.02458881E+01  1.46147973E+00 -2.08185538E+00  1.46148348E+00
  16   16   16     H    1   --   6.41382265E+01  1.52010193E+00 -1.65715782E+00  1.52008609E+00
  17   17   17     H    1   --   8.49929136E+01  1.45182168E+00 -5.53661571E-01  1.45121427E+00
  18   18   18     H    1   --   1.20776209E+02  1.75217159E+00 -4.43214952E+00  1.75226351E+00
  19   19   19     H    1   --   1.09974963E+02  1.69136565E+00 -2.03833623E-01  1.69137459E+00
  20   20   20     H    1   --   5.71092553E+01  1.44454922E+00 -4.12139578E+00  1.44453560E+00
  21   21   21     H    1   --   9.96630570E+01  1.68443612E+00  6.07308583E-01  1.68442092E+00
  22   22   22     H    1   --   1.53587301E+02  1.76384840E+00  6.12285515E-01  1.76375295E+00
  23   23   23     H    1   --   8.96784001E+01  1.47009284E+00  1.93036152E-01  1.46950629E+00
  24   24   24     H    1   --   7.47594590E+01  1.39375898E+00 -7.85336816E-01  1.39383850E+00
  25   25   25     H    1   --   9.43073093E+01  1.46555015E+00  1.34828944E+00  1.46556936E+00
  26   26   26     H    1   --   6.92139681E+01  1.40697428E+00  6.80480953E+00  1.40699277E+00
  27   27   27     H    1   --   1.31564848E+02  1.75649702E+00  4.19398549E+00  1.75654915E+00
  28   28   28     H    1   --   1.49678982E+02  1.75795660E+00 -7.98111899E+00  1.75813270E+00
  29   29   29     Sc   21  --   7.29833967E+01  1.85087290E+01  4.00507169E+00  9.16646807E+00
  30   30   30     Fe   26  --   8.19630622E+01  2.50099609E+01  8.06731890E-01  1.53299897E+01
  31   31   31     Co   27  --   8.06298979E+01  2.57663179E+01 -5.89533898E-02  1.66274453E+01
  32   32   32     Ga   31  --   1.19326721E+02  2.98010068E+01 -3.23580387E+00  1.20466288E+01
  33   33   33     Cs   55  --   2.82566531E+02  5.25190569E+01  1.00647346E+00  8.22103284E+00
  34   34   34     Cs   55  --   2.53140125E+02  5.35759510E+01 -3.33128173E+00  8.23727250E+00
  35   35   35     Cs   55  --   2.63876957E+02  5.34584224E+01  3.23471526E+00  8.22840981E+00
  36   36   36     Cs   55  --   3.21416089E+02  5.36762477E+01  3.88129626E+00  8.19913843E+00
  37   37   37     Cs   55  --   2.69903938E+02  5.23457313E+01  3.06750023E+00  8.24571454E+00
  38   38   38     Cs   55  --   2.78536366E+02  5.29244863E+01 -2.51203164E+00  8.21953738E+00
  39   39   39     Cs   55  --   2.63061907E+02  5.22231465E+01 -2.55830352E+00  8.24036408E+00
  40   40   40     Cs   55  --   2.71909138E+02  5.28090087E+01  6.75371865E-01  8.20700822E+00
  41   41   41     Cs   55  --   2.51531993E+02  5.44571256E+01  1.24404448E+01  8.24258054E+00
  42   42   42     Cs   55  --   2.69066966E+02  5.22331258E+01 -4.72227448E+00  8.23103188E+00
  43   43   43     Cs   55  --   2.73346695E+02  5.22329768E+01  6.54960526E-01  8.21911044E+00
  44   44   44     Cs   55  --   2.62495846E+02  5.29726956E+01  4.08302613E+00  8.21693412E+00
  45   45   45     Cs   55  --   3.01476278E+02  5.26514879E+01  4.82208695E-01  8.21434980E+00
  46   46   46     Cs   55  --   2.90362659E+02  5.28107115E+01 -2.30350270E+00  8.22317115E+00
  47   47   47     Cs   55  --   2.63733132E+02  5.26730015E+01  8.62606776E-01  8.23129977E+00
  48   48   48     Cs   55  --   2.73976256E+02  5.30165486E+01 -3.42861263E+00  8.20616308E+00
------------------------------------------------------------------------------------------------
  Sum                            7.60549595E+03  9.89913849E+02 -2.19255725E-11  2.29000000E+02
```

critic2 took 10.7 s, reading the grids included, with 16 threads (AMD EPYC).

Then they were found with those settings in the hybrid HSE06, with no U.

```
       N       E                     dE             d eps       ncg     rms          rms(c)
DAV:   1    -0.195872013478E+03   -0.19587E+03   -0.56826E+00   840   0.128E+01    0.451E+01
DAV:   2    -0.195938028965E+03   -0.66015E-01   -0.41819E-01   840   0.344E+00    0.382E+01
DAV:   3    -0.195933112922E+03    0.49160E-02   -0.38229E-02  1320   0.113E+00    0.314E+01
DAV:   4    -0.195930780828E+03    0.23321E-02   -0.11935E-02  1320   0.598E-01    0.242E+01
DAV:   5    -0.195930424453E+03    0.35637E-03   -0.35680E-03  1080   0.300E-01    0.183E+01
DAV:   6    -0.195930512867E+03   -0.88414E-04   -0.17368E-03  1020   0.252E-01    0.141E+01
DAV:   7    -0.195930694273E+03   -0.18141E-03   -0.75454E-04   840   0.165E-01    0.107E+01
DAV:   8    -0.195930861762E+03   -0.16749E-03   -0.45762E-04   720   0.143E-01    0.818E+00
DAV:   9    -0.195930997179E+03   -0.13542E-03   -0.34986E-04   720   0.119E-01    0.622E+00
DAV:  10    -0.195931103165E+03   -0.10599E-03   -0.28536E-04   720   0.110E-01    0.474E+00
DAV:  11    -0.195931209716E+03   -0.10655E-03   -0.46634E-04   840   0.956E-02    0.361E+00
DAV:  12    -0.195931301762E+03   -0.92046E-04   -0.36997E-04   900   0.908E-02    0.276E+00
DAV:  13    -0.195931365938E+03   -0.64176E-04   -0.15615E-04   720   0.804E-02    0.211E+00
DAV:  14    -0.195931419162E+03   -0.53224E-04   -0.19737E-04   840   0.704E-02
   1 F= -.19593142E+03 E0= -.19593142E+03  d E =-.126930E-16  mag=     1.0000
```

```
* Integrated atomic properties
# Integrable properties 1 to 4
# Id   cp   ncp   Name  Z   mult     Volume            Pop             Lap          electrons
  1    1    1      H    1   --   7.48281520E+01  1.46401115E+00  1.52970548E+00  1.46412302E+00
  2    2    2      H    1   --   6.96455166E+01  1.41615075E+00  8.60003025E-02  1.41601864E+00
  3    3    3      H    1   --   1.66018714E+02  1.76288654E+00  1.86444589E-01  1.76289724E+00
  4    4    4      H    1   --   1.04801579E+02  1.45998324E+00  4.73304986E+00  1.45959434E+00
  5    5    5      H    1   --   1.53737495E+02  1.75935978E+00 -1.92574640E+00  1.75935049E+00
  6    6    6      H    1   --   6.88397796E+01  1.49748074E+00 -4.69523607E+00  1.49736091E+00
  7    7    7      H    1   --   1.47065118E+02  1.75162476E+00  8.26794737E+00  1.75161853E+00
  8    8    8      H    1   --   1.16665800E+02  1.45042056E+00  3.12698524E+00  1.45009222E+00
  9    9    9      H    1   --   1.36364701E+02  1.75234739E+00 -1.11722222E+01  1.75231595E+00
  10   10   10     H    1   --   6.80450986E+01  1.49782295E+00  2.16920520E+00  1.49787744E+00
  11   11   11     H    1   --   6.36849649E+01  1.47029738E+00 -3.60674834E-01  1.47022931E+00
  12   12   12     H    1   --   6.24668039E+01  1.43475396E+00 -4.55535434E+00  1.43459328E+00
  13   13   13     H    1   --   1.20734500E+02  1.73291600E+00 -1.08867866E+00  1.73274838E+00
  14   14   14     H    1   --   1.49746209E+02  1.75100745E+00 -4.66713310E-01  1.75093367E+00
  15   15   15     H    1   --   6.02724607E+01  1.46080902E+00 -1.87183609E+00  1.46070265E+00
  16   16   16     H    1   --   6.39894447E+01  1.51606261E+00 -1.36102774E+00  1.51595241E+00
  17   17   17     H    1   --   8.56242925E+01  1.45857815E+00 -4.79044288E-01  1.45808668E+00
  18   18   18     H    1   --   1.20940780E+02  1.74712009E+00 -4.64652307E+00  1.74701670E+00
  19   19   19     H    1   --   1.09954434E+02  1.69363607E+00 -1.71083627E-01  1.69379890E+00
  20   20   20     H    1   --   5.71408132E+01  1.44528133E+00 -4.16181984E+00  1.44517241E+00
  21   21   21     H    1   --   9.97074901E+01  1.68664344E+00  5.28515361E-01  1.68665496E+00
  22   22   22     H    1   --   1.54186725E+02  1.76180023E+00  5.70127463E-01  1.76182112E+00
  23   23   23     H    1   --   9.02724501E+01  1.47642113E+00  1.41858588E-01  1.47593796E+00
  24   24   24     H    1   --   7.50509904E+01  1.39525322E+00 -8.07755407E-01  1.39510594E+00
  25   25   25     H    1   --   9.40766975E+01  1.45830438E+00  1.25272385E+00  1.45829298E+00
  26   26   26     H    1   --   6.95029348E+01  1.40820625E+00  6.57863299E+00  1.40805338E+00
  27   27   27     H    1   --   1.31733723E+02  1.75183170E+00  3.74516804E+00  1.75168081E+00
  28   28   28     H    1   --   1.49553822E+02  1.75371603E+00 -7.43458538E+00  1.75373701E+00
  29   29   29     Sc   21  --   7.27050853E+01  1.84668719E+01  3.87384198E+00  9.12528958E+00
  30   30   30     Fe   26  --   8.36736211E+01  2.50582935E+01  8.67060123E-01  1.53779189E+01
  31   31   31     Co   27  --   8.09242201E+01  2.57850881E+01 -1.85528200E-01  1.66459796E+01
  32   32   32     Ga   31  --   1.17297633E+02  2.97694485E+01 -3.38467735E+00  1.20158868E+01
  33   33   33     Cs   55  --   2.82375374E+02  5.25230632E+01  1.32873660E+00  8.22512264E+00
  34   34   34     Cs   55  --   2.52652760E+02  5.35770493E+01 -3.46861427E+00  8.23836803E+00
  35   35   35     Cs   55  --   2.63500612E+02  5.34595577E+01  3.41956251E+00  8.22953469E+00
  36   36   36     Cs   55  --   3.21840825E+02  5.36787889E+01  3.76473291E+00  8.20219201E+00
  37   37   37     Cs   55  --   2.69581959E+02  5.23495300E+01  3.11763419E+00  8.24957022E+00
  38   38   38     Cs   55  --   2.78330629E+02  5.29268700E+01 -2.53525175E+00  8.22208841E+00
  39   39   39     Cs   55  --   2.62707359E+02  5.22276105E+01 -2.38464615E+00  8.24437561E+00
  40   40   40     Cs   55  --   2.71394176E+02  5.28075051E+01  6.16724937E-01  8.20574570E+00
  41   41   41     Cs   55  --   2.51070422E+02  5.44608013E+01  1.13627326E+01  8.24572611E+00
  42   42   42     Cs   55  --   2.68777174E+02  5.22361168E+01 -4.64147452E+00  8.23427451E+00
  43   43   43     Cs   55  --   2.73080076E+02  5.22353100E+01  5.99013342E-01  8.22162811E+00
  44   44   44     Cs   55  --   2.62196456E+02  5.29755472E+01  3.96980151E+00  8.22011984E+00
  45   45   45     Cs   55  --   3.01443257E+02  5.26542695E+01  4.93420202E-01  8.21721207E+00
  46   46   46     Cs   55  --   2.90289803E+02  5.28143633E+01 -2.26334326E+00  8.22669893E+00
  47   47   47     Cs   55  --   2.63334610E+02  5.26759173E+01  1.16820029E+00  8.23373675E+00
  48   48   48     Cs   55  --   2.73668411E+02  5.30171695E+01 -3.43598871E+00  8.20676383E+00
------------------------------------------------------------------------------------------------
  Sum                            7.60549595E+03  9.89913898E+02 -5.68212144E-12  2.29000000E+02
```

The error bar is the root of the sum of the squares of the two changes in each element's mean. It covers the settings and the choice between these two functionals, and not the choice of how to divide space.

| Element | First run (e) | Lighter settings (e) | HSE06 (e) | ± |
| --- | --- | --- | --- | --- |
| Cs | +0.773 | +0.776 | +0.774 | 0.004 |
| Sc | +1.828 | +1.834 | +1.875 | 0.042 |
| Ga | +0.968 | +0.953 | +0.984 | 0.034 |
| Fe | +0.680 | +0.670 | +0.622 | 0.049 |
| Co | +0.386 | +0.373 | +0.354 | 0.023 |
| H | -0.579 | -0.580 | -0.579 | 0.001 |

Hirshfeld's rule divides space otherwise. It shares the density at each point among the atoms in proportion to their free, neutral densities, and usually gives smaller charges. Here it was applied to the smooth valence density of the first run.

```
* Integrated atomic properties
# Integrable properties 1 to 4
# Id   cp   ncp   Name  Z   mult     Volume            Pop             Lap          electrons
  1    1    1      H    1   --   4.50967324E+01  1.15358393E+00  1.44112935E-01  1.15421240E+00
  2    2    2      H    1   --   4.30763245E+01  1.13657117E+00  2.72936736E-01  1.13700703E+00
  3    3    3      H    1   --   7.62492862E+01  1.28963109E+00 -4.24955777E-01  1.28895974E+00
  4    4    4      H    1   --   5.68907020E+01  1.12141356E+00  1.09796140E-01  1.11464277E+00
  5    5    5      H    1   --   7.36030659E+01  1.31018270E+00 -4.01646905E-01  1.30923151E+00
  6    6    6      H    1   --   4.10255163E+01  1.13250771E+00  1.43346126E-01  1.13308510E+00
  7    7    7      H    1   --   7.09623741E+01  1.31510220E+00 -3.83913105E-01  1.31394065E+00
  8    8    8      H    1   --   6.17319946E+01  1.11477319E+00  1.14485350E-01  1.10805983E+00
  9    9    9      H    1   --   6.99637841E+01  1.31729758E+00 -3.85357991E-01  1.31617445E+00
  10   10   10     H    1   --   4.00212816E+01  1.12649619E+00  1.59342433E-01  1.12710722E+00
  11   11   11     H    1   --   3.81697104E+01  1.11809151E+00  2.55256758E-01  1.11845514E+00
  12   12   12     H    1   --   4.25112449E+01  1.15345364E+00  2.13326749E-01  1.15406567E+00
  13   13   13     H    1   --   6.36899322E+01  1.32918219E+00 -3.40791319E-01  1.32740951E+00
  14   14   14     H    1   --   7.02888920E+01  1.32003762E+00 -3.78232303E-01  1.31879130E+00
  15   15   15     H    1   --   3.70880989E+01  1.11727298E+00  2.38585237E-01  1.11758843E+00
  16   16   16     H    1   --   3.77881178E+01  1.12534948E+00  1.61510188E-01  1.12585738E+00
  17   17   17     H    1   --   5.29047253E+01  1.12869094E+00  1.37896424E-01  1.12168343E+00
  18   18   18     H    1   --   6.49026839E+01  1.32008577E+00 -3.66077124E-01  1.31866369E+00
  19   19   19     H    1   --   5.57216452E+01  1.23012708E+00 -2.82110705E-01  1.22873108E+00
  20   20   20     H    1   --   3.66950565E+01  1.12687981E+00  2.97858923E-01  1.12706034E+00
  21   21   21     H    1   --   5.18435673E+01  1.22026948E+00 -2.64481353E-01  1.21876538E+00
  22   22   22     H    1   --   7.42445117E+01  1.29670873E+00 -4.15060293E-01  1.29590799E+00
  23   23   23     H    1   --   5.35640148E+01  1.13660138E+00  1.17575359E-01  1.12974296E+00
  24   24   24     H    1   --   4.60762796E+01  1.12553372E+00  2.53980339E-01  1.12629229E+00
  25   25   25     H    1   --   5.01798230E+01  1.14463167E+00  1.48085768E-01  1.14569256E+00
  26   26   26     H    1   --   4.35828912E+01  1.14527193E+00  2.84677297E-01  1.14562622E+00
  27   27   27     H    1   --   6.78435147E+01  1.31838350E+00 -3.74072137E-01  1.31706389E+00
  28   28   28     H    1   --   7.00097995E+01  1.32611770E+00 -3.68214379E-01  1.32474409E+00
  29   29   29     Sc   21  --   1.85395962E+02  2.03838124E+01  7.77649161E-01  1.06668965E+01
  30   30   30     Fe   26  --   1.37774554E+02  2.53222011E+01 -2.17125853E+00  1.61196424E+01
  31   31   31     Co   27  --   1.23333956E+02  2.66240279E+01 -2.82854731E+00  1.72046387E+01
  32   32   32     Ga   31  --   1.91935882E+02  3.06646425E+01 -1.26133727E+00  1.28760890E+01
  33   33   33     Cs   55  --   3.50519463E+02  5.32093560E+01  4.26277036E-01  8.65546577E+00
  34   34   34     Cs   55  --   3.20004798E+02  5.30504297E+01  4.34945555E-01  8.67314980E+00
  35   35   35     Cs   55  --   3.23879260E+02  5.32952882E+01  4.39115061E-01  8.64520307E+00
  36   36   36     Cs   55  --   3.88972790E+02  5.30633350E+01  3.99391685E-01  8.60456648E+00
  37   37   37     Cs   55  --   3.39410659E+02  5.32763289E+01  4.26450499E-01  8.69608020E+00
  38   38   38     Cs   55  --   3.39347232E+02  5.43132692E+01  4.15610854E-01  8.63479023E+00
  39   39   39     Cs   55  --   3.30707887E+02  5.44918061E+01  4.21659093E-01  8.69133714E+00
  40   40   40     Cs   55  --   3.30753276E+02  5.32456012E+01  4.16384288E-01  8.60853142E+00
  41   41   41     Cs   55  --   3.22778210E+02  5.30962224E+01  4.36319174E-01  8.70539398E+00
  42   42   42     Cs   55  --   3.28825160E+02  5.39582874E+01  4.16345276E-01  8.66570270E+00
  43   43   43     Cs   55  --   3.34356619E+02  6.36846835E+01  4.14405672E-01  8.64934929E+00
  44   44   44     Cs   55  --   3.27296753E+02  5.31568850E+01  4.66423235E-01  8.66406258E+00
  45   45   45     Cs   55  --   3.70376414E+02  5.29852824E+01  4.15971624E-01  8.63066810E+00
  46   46   46     Cs   55  --   3.66306192E+02  5.47726753E+01  4.14521980E-01  8.66157647E+00
  47   47   47     Cs   55  --   3.29148845E+02  5.30227855E+01  4.43592244E-01  8.66615442E+00
  48   48   48     Cs   55  --   3.28646471E+02  5.66613077E+01  4.28221308E-01  8.61613815E+00
------------------------------------------------------------------------------------------------
  Sum                            7.60549595E+03  1.00597848E+03 -1.70520409E-09  2.28999999E+02
```

critic2 took 61.9 s, reading the grids included, with 16 threads (Intel(R) Xeon(R) Processor).

| Element | Valence | Mean N | Hirshfeld charge (e) | Bader charge (e) |
| --- | --- | --- | --- | --- |
| Cs | 9 | 8.654 | +0.346 | +0.773 |
| Sc | 11 | 10.667 | +0.333 | +1.828 |
| Ga | 13 | 12.876 | +0.124 | +0.968 |
| Fe | 16 | 16.120 | -0.120 | +0.680 |
| Co | 17 | 17.205 | -0.205 | +0.386 |
| H | 1 | 1.202 | -0.202 | -0.579 |

The nominal charges are oxidation states that were assumed with the composition, and not calculated, so they need not be this structure's. Against them the mean Bader charges are Cs +0.77 for +1 (77%), Sc +1.83 for +3 (61%), Ga +0.97 for +3 (32%), Fe +0.68 for +3 (23%), Co +0.39 for +3 (13%) and H -0.58 for -1 (58%).

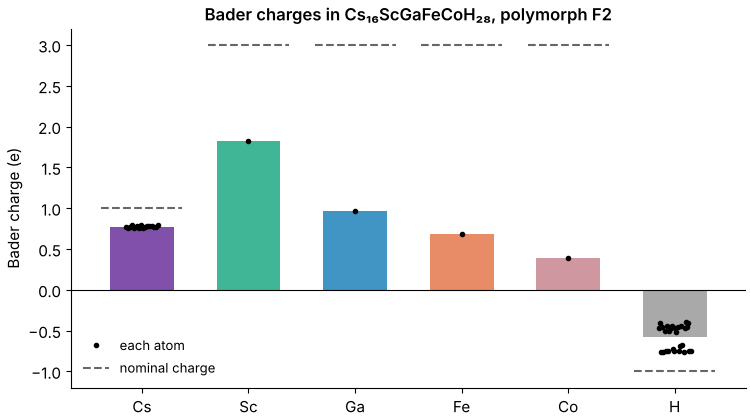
Ordering F2-1 (P1). The Bader charge of each atom (dots) and each element's mean (bars), with the assumed nominal charges (dashed).

Neighbours are pairs with no third atom in the sphere that they span, and within 1.2 times either atom's nearest distance, with each distance scaled by the two covalent radii. A contact with under a fifth of the density of the densest one between the same elements is left out, as is one whose line dips twice. Along each pair's straight line the density of all electrons was interpolated, and its least value found. That lies close to the bond critical point of an unbent bond. It is low where closed shells touch, and higher where electrons are shared. Its place divides the distance into two radii.

| Pair | Distance (Å) | In the cell | Least density (e/Å³) | First radius (Å) | Second radius (Å) |
| --- | --- | --- | --- | --- | --- |
| Ga–H8 | 1.585 | 1 | 0.756 | 0.97 | 0.62 |
| Ga–H17 | 1.585 | 1 | 0.752 | 0.97 | 0.62 |
| Ga–H4 | 1.590 | 1 | 0.744 | 0.97 | 0.62 |
| Ga–H23 | 1.595 | 1 | 0.733 | 0.97 | 0.62 |
| Co–H26 | 1.534 | 1 | 0.777 | 0.95 | 0.58 |
| Co–H2 | 1.536 | 1 | 0.772 | 0.95 | 0.58 |
| Co–H24 | 1.540 | 1 | 0.768 | 0.95 | 0.59 |
| Co–H20 | 1.545 | 1 | 0.742 | 0.96 | 0.59 |
| Co–H11 | 1.567 | 1 | 0.697 | 0.96 | 0.61 |
| Co–H15 | 1.573 | 1 | 0.687 | 0.96 | 0.61 |
| Fe–H12 | 1.570 | 1 | 0.755 | 0.97 | 0.60 |
| Fe–H25 | 1.590 | 1 | 0.698 | 0.99 | 0.60 |
| Fe–H1 | 1.598 | 1 | 0.694 | 0.99 | 0.61 |
| Fe–H10 | 1.616 | 1 | 0.645 | 0.99 | 0.63 |
| Fe–H6 | 1.620 | 1 | 0.650 | 0.99 | 0.63 |
| Fe–H16 | 1.624 | 1 | 0.627 | 0.99 | 0.63 |
| Sc–H21 | 1.958 | 1 | 0.392 | 1.16 | 0.80 |
| Sc–H19 | 1.984 | 1 | 0.373 | 1.15 | 0.83 |
| Sc–H16 | 2.079 | 1 | 0.283 | 1.19 | 0.89 |
| Sc–H11 | 2.113 | 1 | 0.269 | 1.18 | 0.93 |
| Sc–H10 | 2.121 | 1 | 0.267 | 1.19 | 0.93 |
| Sc–H20 | 2.173 | 1 | 0.240 | 1.22 | 0.96 |
| Sc–H15 | 2.174 | 1 | 0.241 | 1.22 | 0.96 |
| Sc–H6 | 2.204 | 1 | 0.228 | 1.21 | 0.99 |
| Cs11–H20 | 2.825 | 1 | 0.095 | 1.72 | 1.10 |
| Cs2–H20 | 2.874 | 1 | 0.092 | 1.72 | 1.15 |
| Cs13–H13 | 2.902 | 1 | 0.102 | 1.71 | 1.19 |
| Cs2–H2 | 2.906 | 1 | 0.091 | 1.74 | 1.16 |
| Cs7–H27 | 2.913 | 1 | 0.100 | 1.75 | 1.17 |
| Cs8–H13 | 2.913 | 1 | 0.102 | 1.72 | 1.19 |
| Cs15–H27 | 2.916 | 1 | 0.101 | 1.72 | 1.20 |
| Cs9–H13 | 2.921 | 1 | 0.103 | 1.72 | 1.20 |
| Cs1–H28 | 2.931 | 1 | 0.099 | 1.73 | 1.20 |
| Cs5–H26 | 2.931 | 1 | 0.086 | 1.76 | 1.17 |
| Cs7–H13 | 2.942 | 1 | 0.099 | 1.74 | 1.21 |
| Cs9–H18 | 2.942 | 1 | 0.098 | 1.74 | 1.21 |
| Cs3–H1 | 2.944 | 1 | 0.083 | 1.77 | 1.18 |
| Cs15–H13 | 2.946 | 1 | 0.098 | 1.74 | 1.21 |
| Cs12–H12 | 2.955 | 1 | 0.079 | 1.77 | 1.18 |
| Cs6–H19 | 2.958 | 1 | 0.088 | 1.75 | 1.21 |
| Cs1–H7 | 2.960 | 1 | 0.093 | 1.75 | 1.21 |
| Cs9–H28 | 2.964 | 1 | 0.094 | 1.75 | 1.22 |
| Cs15–H26 | 2.965 | 1 | 0.083 | 1.75 | 1.22 |
| Cs1–H18 | 2.966 | 1 | 0.094 | 1.75 | 1.22 |
| Cs4–H6 | 2.978 | 1 | 0.071 | 1.79 | 1.19 |
| Cs3–H5 | 2.980 | 1 | 0.092 | 1.76 | 1.22 |
| Cs10–H21 | 2.985 | 1 | 0.081 | 1.76 | 1.22 |
| Cs16–H12 | 2.985 | 1 | 0.077 | 1.79 | 1.19 |
| Cs2–H21 | 2.989 | 1 | 0.082 | 1.76 | 1.23 |
| Cs11–H19 | 2.994 | 1 | 0.081 | 1.77 | 1.23 |
| Cs5–H14 | 3.003 | 1 | 0.088 | 1.77 | 1.23 |
| Cs3–H7 | 3.004 | 1 | 0.090 | 1.77 | 1.23 |
| Cs5–H9 | 3.005 | 1 | 0.087 | 1.77 | 1.23 |
| Cs5–H11 | 3.006 | 1 | 0.073 | 1.80 | 1.20 |
| Cs12–H9 | 3.006 | 1 | 0.086 | 1.77 | 1.23 |
| Cs15–H28 | 3.008 | 1 | 0.088 | 1.77 | 1.23 |
| Cs7–H12 | 3.020 | 1 | 0.076 | 1.78 | 1.24 |
| Cs10–H6 | 3.027 | 1 | 0.072 | 1.79 | 1.24 |
| Cs7–H14 | 3.031 | 1 | 0.082 | 1.79 | 1.24 |
| Cs8–H26 | 3.032 | 1 | 0.074 | 1.79 | 1.24 |
| Cs11–H18 | 3.038 | 1 | 0.083 | 1.79 | 1.25 |
| Cs6–H10 | 3.040 | 1 | 0.066 | 1.82 | 1.22 |
| Cs15–H2 | 3.043 | 1 | 0.072 | 1.80 | 1.25 |
| Cs3–H2 | 3.045 | 1 | 0.071 | 1.80 | 1.25 |
| Cs14–H14 | 3.046 | 1 | 0.084 | 1.77 | 1.28 |
| Cs4–H28 | 3.057 | 1 | 0.078 | 1.80 | 1.25 |
| Cs14–H4 | 3.057 | 1 | 0.058 | 1.86 | 1.19 |
| Cs5–H22 | 3.065 | 1 | 0.078 | 1.81 | 1.26 |
| Cs12–H21 | 3.065 | 1 | 0.069 | 1.81 | 1.26 |
| Cs13–H14 | 3.068 | 1 | 0.078 | 1.78 | 1.29 |
| Cs6–H27 | 3.076 | 1 | 0.077 | 1.78 | 1.29 |
| Cs10–H1 | 3.079 | 1 | 0.069 | 1.82 | 1.26 |
| Cs6–H14 | 3.080 | 1 | 0.078 | 1.79 | 1.29 |
| Cs8–H15 | 3.080 | 1 | 0.069 | 1.82 | 1.26 |
| Cs11–H17 | 3.081 | 1 | 0.056 | 1.85 | 1.23 |
| Cs5–H24 | 3.082 | 1 | 0.069 | 1.82 | 1.26 |
| Cs5–H7 | 3.091 | 1 | 0.075 | 1.82 | 1.27 |
| Cs10–H18 | 3.091 | 1 | 0.078 | 1.79 | 1.30 |
| Cs8–H12 | 3.095 | 1 | 0.066 | 1.83 | 1.27 |
| Cs2–H7 | 3.104 | 1 | 0.077 | 1.80 | 1.30 |
| Cs15–H15 | 3.110 | 1 | 0.065 | 1.83 | 1.28 |
| Cs4–H19 | 3.116 | 1 | 0.064 | 1.84 | 1.28 |
| Cs14–H3 | 3.119 | 1 | 0.073 | 1.81 | 1.31 |
| Cs16–H27 | 3.123 | 1 | 0.074 | 1.81 | 1.31 |
| Cs7–H1 | 3.126 | 1 | 0.066 | 1.84 | 1.28 |
| Cs2–H28 | 3.130 | 1 | 0.074 | 1.82 | 1.31 |
| Cs16–H26 | 3.133 | 1 | 0.061 | 1.85 | 1.28 |
| Cs4–H17 | 3.134 | 1 | 0.055 | 1.88 | 1.25 |
| Cs12–H23 | 3.141 | 1 | 0.057 | 1.85 | 1.29 |
| Cs16–H25 | 3.143 | 1 | 0.063 | 1.82 | 1.32 |
| Cs3–H24 | 3.149 | 1 | 0.061 | 1.86 | 1.29 |
| Cs10–H9 | 3.149 | 1 | 0.070 | 1.83 | 1.32 |
| Cs6–H11 | 3.162 | 1 | 0.053 | 1.87 | 1.30 |
| Cs16–H1 | 3.162 | 1 | 0.061 | 1.83 | 1.33 |
| Cs13–H9 | 3.167 | 1 | 0.067 | 1.84 | 1.33 |
| Cs7–H16 | 3.168 | 1 | 0.059 | 1.87 | 1.30 |
| Cs12–H22 | 3.171 | 1 | 0.067 | 1.84 | 1.33 |
| Cs11–H22 | 3.177 | 1 | 0.064 | 1.84 | 1.33 |
| Cs13–H23 | 3.177 | 1 | 0.048 | 1.91 | 1.27 |
| Cs3–H25 | 3.179 | 1 | 0.059 | 1.84 | 1.34 |
| Cs7–H18 | 3.185 | 1 | 0.067 | 1.85 | 1.34 |
| Cs9–H5 | 3.194 | 1 | 0.062 | 1.85 | 1.34 |
| Cs8–H16 | 3.196 | 1 | 0.058 | 1.85 | 1.34 |
| Cs11–H5 | 3.206 | 1 | 0.064 | 1.86 | 1.35 |
| Cs4–H5 | 3.223 | 1 | 0.060 | 1.87 | 1.35 |
| Cs6–H23 | 3.224 | 1 | 0.049 | 1.90 | 1.32 |
| Cs8–H10 | 3.224 | 1 | 0.055 | 1.87 | 1.35 |
| Cs14–H18 | 3.224 | 1 | 0.063 | 1.87 | 1.35 |
| Cs10–H7 | 3.232 | 1 | 0.062 | 1.87 | 1.36 |
| Cs14–H5 | 3.239 | 1 | 0.060 | 1.85 | 1.39 |
| Cs9–H15 | 3.241 | 1 | 0.046 | 1.91 | 1.33 |
| Cs1–H27 | 3.268 | 1 | 0.059 | 1.86 | 1.41 |
| Cs2–H15 | 3.272 | 1 | 0.057 | 1.87 | 1.41 |
| Cs8–H11 | 3.272 | 1 | 0.054 | 1.87 | 1.41 |
| Cs16–H9 | 3.305 | 1 | 0.057 | 1.88 | 1.42 |
| Cs15–H23 | 3.307 | 1 | 0.050 | 1.92 | 1.39 |
| Cs4–H9 | 3.324 | 1 | 0.052 | 1.89 | 1.43 |
| Cs12–H3 | 3.326 | 1 | 0.051 | 1.90 | 1.43 |
| Cs15–H4 | 3.330 | 1 | 0.048 | 1.93 | 1.40 |
| Cs6–H22 | 3.331 | 1 | 0.053 | 1.90 | 1.43 |
| Cs10–H3 | 3.341 | 1 | 0.052 | 1.90 | 1.44 |
| Cs8–H8 | 3.376 | 1 | 0.031 | 1.99 | 1.38 |
| Cs1–H8 | 3.382 | 1 | 0.042 | 1.93 | 1.45 |
| Cs9–H3 | 3.398 | 1 | 0.049 | 1.94 | 1.46 |
| Cs2–H3 | 3.458 | 1 | 0.044 | 1.97 | 1.49 |
| Cs2–H22 | 3.486 | 1 | 0.042 | 1.95 | 1.53 |
| Cs13–H5 | 3.546 | 1 | 0.038 | 1.99 | 1.56 |
| Cs16–H3 | 3.581 | 1 | 0.036 | 2.01 | 1.58 |
| Cs15–Ga | 3.603 | 1 | 0.055 | 1.91 | 1.69 |
| Cs1–Ga | 3.704 | 1 | 0.046 | 1.93 | 1.78 |
| Cs2–Cs9 | 3.724 | 1 | 0.056 | 1.86 | 1.86 |
| Cs2–Cs8 | 3.755 | 1 | 0.057 | 1.88 | 1.88 |
| Cs14–Cs9 | 3.841 | 1 | 0.043 | 1.92 | 1.92 |
| Cs15–Cs9 | 3.853 | 1 | 0.043 | 1.93 | 1.93 |
| Cs14–Cs6 | 3.869 | 1 | 0.041 | 1.93 | 1.93 |
| Cs10–Cs9 | 3.874 | 1 | 0.041 | 1.94 | 1.94 |
| Cs15–Cs8 | 3.881 | 1 | 0.040 | 1.94 | 1.94 |
| Cs12–Cs2 | 3.883 | 1 | 0.041 | 1.94 | 1.94 |
| Cs7–Cs9 | 3.895 | 1 | 0.040 | 1.95 | 1.95 |
| Cs7–Cs8 | 3.910 | 1 | 0.038 | 1.96 | 1.96 |
| Cs11–Cs3 | 3.921 | 1 | 0.037 | 1.96 | 1.96 |
| Cs2–Cs3 | 3.967 | 1 | 0.034 | 1.98 | 1.98 |
| Cs5–Cs6 | 3.968 | 1 | 0.034 | 1.98 | 1.98 |
| Cs11–Cs14 | 3.988 | 1 | 0.032 | 1.99 | 1.99 |
| Cs16–Cs3 | 3.997 | 1 | 0.031 | 2.00 | 2.00 |
| Cs16–Cs7 | 4.033 | 1 | 0.030 | 2.02 | 2.02 |
| Cs12–Cs16 | 4.056 | 1 | 0.029 | 2.03 | 2.03 |
| Cs10–Cs16 | 4.072 | 1 | 0.029 | 2.04 | 2.04 |
| Cs1–Cs2 | 4.080 | 1 | 0.029 | 2.04 | 2.04 |
| Cs15–Cs16 | 4.084 | 1 | 0.028 | 2.04 | 2.04 |
| Cs13–Cs3 | 4.120 | 1 | 0.026 | 2.06 | 2.06 |
| Cs1–Cs7 | 4.127 | 1 | 0.026 | 2.06 | 2.06 |
| Cs1–Cs10 | 4.132 | 1 | 0.026 | 2.07 | 2.07 |
| Cs13–Cs5 | 4.136 | 1 | 0.025 | 2.07 | 2.07 |
| Cs1–Cs11 | 4.158 | 1 | 0.025 | 2.08 | 2.08 |
| Cs10–Cs3 | 4.163 | 1 | 0.025 | 2.08 | 2.08 |
| Cs3–Cs5 | 4.171 | 1 | 0.024 | 2.09 | 2.09 |
| Cs14–Cs7 | 4.182 | 1 | 0.023 | 2.09 | 2.09 |
| Cs12–Cs6 | 4.184 | 1 | 0.023 | 2.09 | 2.09 |
| Cs15–Cs6 | 4.232 | 1 | 0.022 | 2.12 | 2.12 |
| Cs16–Cs5 | 4.243 | 1 | 0.022 | 2.12 | 2.12 |
| Cs12–Cs8 | 4.250 | 1 | 0.021 | 2.12 | 2.12 |
| Cs10–Cs12 | 4.254 | 1 | 0.021 | 2.13 | 2.13 |
| Cs3–Cs4 | 4.287 | 1 | 0.019 | 2.14 | 2.14 |
| Cs13–Cs16 | 4.465 | 1 | 0.016 | 2.23 | 2.23 |
| Cs11–Cs13 | 4.469 | 1 | 0.014 | 2.23 | 2.23 |

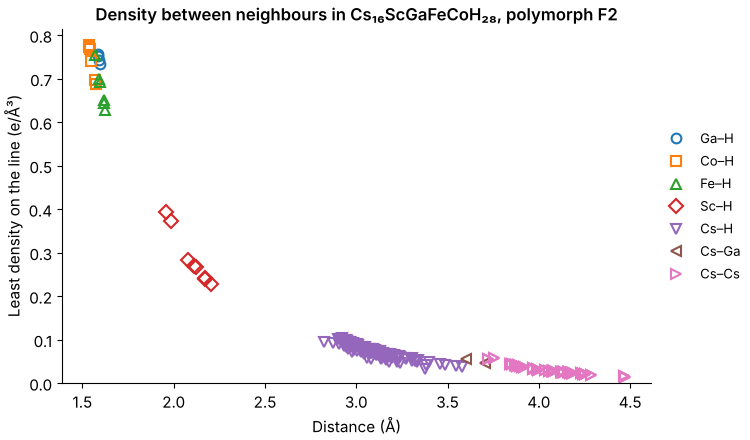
Ordering F2-1 (P1). The least electron density on the straight line between each pair of neighbours, against their distance.

This is the density in e/Å³ along the densest contact of each pair of elements, against the share of the way from the first atom to the second.

| Share | Ga–H, 1.58 Å | Co–H, 1.53 Å | Fe–H, 1.57 Å | Sc–H, 1.96 Å | Cs–H, 2.92 Å | Cs–Ga, 3.60 Å | Cs–Cs, 3.75 Å |
| --- | --- | --- | --- | --- | --- | --- | --- |
| 0.15 | 66.5 | 35.4 | 31.3 | 12.7 | 19.5 | 7.58 | 6.2 |
| 0.20 | 39.4 | 24.1 | 21.1 | 7.63 | 5.2 | 2.19 | 1.93 |
| 0.25 | 19.6 | 15.7 | 14.2 | 5.6 | 2.09 | 1.13 | 1.02 |
| 0.30 | 9.23 | 8.95 | 8.33 | 3.58 | 1.21 | 0.617 | 0.544 |
| 0.35 | 4.42 | 4.88 | 4.64 | 2.1 | 0.738 | 0.317 | 0.273 |
| 0.40 | 2.29 | 2.72 | 2.61 | 1.21 | 0.435 | 0.16 | 0.136 |
| 0.45 | 1.37 | 1.63 | 1.58 | 0.725 | 0.254 | 0.086 | 0.0748 |
| 0.50 | 0.966 | 1.11 | 1.07 | 0.496 | 0.157 | 0.0584 | 0.0573 |
| 0.55 | 0.803 | 0.871 | 0.845 | 0.406 | 0.112 | 0.0577 | 0.0734 |
| 0.60 | 0.757 | 0.784 | 0.762 | 0.394 | 0.103 | 0.0781 | 0.133 |
| 0.65 | 0.778 | 0.787 | 0.767 | 0.429 | 0.12 | 0.124 | 0.267 |
| 0.70 | 0.853 | 0.855 | 0.837 | 0.503 | 0.161 | 0.215 | 0.534 |
| 0.75 | 0.975 | 0.978 | 0.963 | 0.625 | 0.234 | 0.437 | 1.01 |
| 0.80 | 1.15 | 1.15 | 1.14 | 0.806 | 0.354 | 1.19 | 1.92 |
| 0.85 | 1.38 | 1.4 | 1.39 | 1.06 | 0.565 | 5.05 | 6.2 |

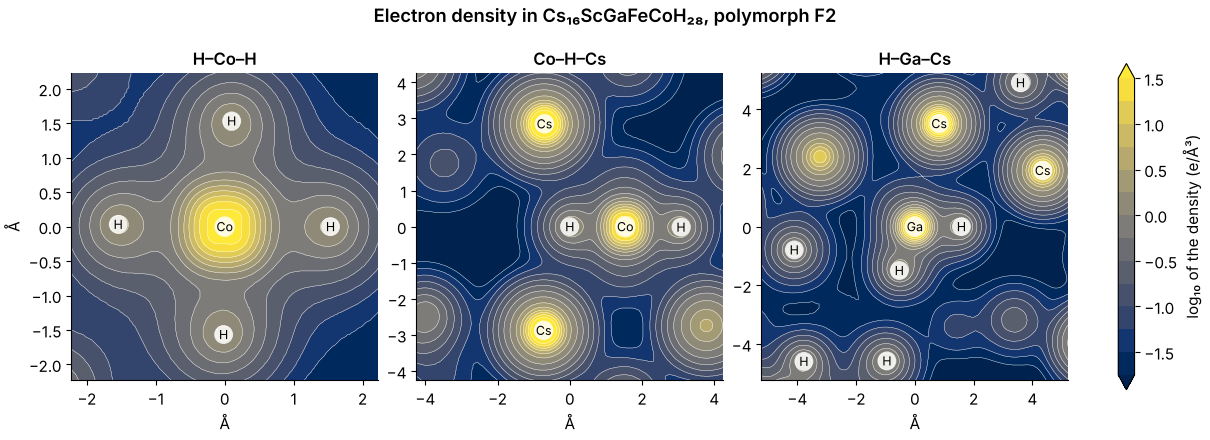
Ordering F2-1 (P1). The density of all electrons in planes through H–Co–H, Co–H–Cs and H–Ga–Cs, with contours a quarter of a decade apart. Atoms within 0.35 Å of a plane are labelled.

The electron localisation function, ELF, is near 1 where electrons pair, 0.5 in a uniform gas, and near 0 between closed shells. It was found from the smooth valence orbitals, as the mean of the two spins', on a grid of 60×70×72 points, so it is only qualitative near a nucleus, and means nothing inside the cores. These are its values along the same lines.

| Share | Ga–H | Co–H | Fe–H | Sc–H | Cs–H | Cs–Ga | Cs–Cs |
| --- | --- | --- | --- | --- | --- | --- | --- |
| 0.25 | 0.02 | 0.58 | 0.62 | 0.86 | 0.88 | 0.90 | 0.91 |
| 0.30 | 0.06 | 0.48 | 0.56 | 0.85 | 0.90 | 0.87 | 0.88 |
| 0.35 | 0.12 | 0.36 | 0.44 | 0.79 | 0.87 | 0.78 | 0.79 |
| 0.40 | 0.18 | 0.24 | 0.31 | 0.62 | 0.79 | 0.51 | 0.48 |
| 0.45 | 0.22 | 0.16 | 0.21 | 0.40 | 0.57 | 0.13 | 0.10 |
| 0.50 | 0.26 | 0.14 | 0.17 | 0.27 | 0.25 | 0.04 | 0.03 |
| 0.55 | 0.34 | 0.17 | 0.21 | 0.28 | 0.11 | 0.04 | 0.08 |
| 0.60 | 0.52 | 0.31 | 0.37 | 0.47 | 0.14 | 0.11 | 0.44 |
| 0.65 | 0.74 | 0.55 | 0.60 | 0.75 | 0.39 | 0.20 | 0.76 |
| 0.70 | 0.91 | 0.79 | 0.82 | 0.95 | 0.81 | 0.21 | 0.86 |
| 0.75 | 0.98 | 0.93 | 0.95 | 1.00 | 0.98 | 0.19 | 0.90 |

| Pair | Mean ELF where the density is least |
| --- | --- |
| Ga–H | 0.56 |
| Co–H | 0.36 |
| Fe–H | 0.39 |
| Sc–H | 0.23 |
| Cs–H | 0.07 |
| Cs–Ga | 0.03 |
| Cs–Cs | 0.01 |

Its maxima above 0.6 that lie over 0.45 Å from every nucleus mark bonding pairs, lone pairs, or the closed outer shell of an anion or a cation. One this close to a heavy atom can lie inside its core. In a void with almost no density the function is unreliable. Those over 0.5 Å beyond the nearest atom's covalent radius aren't listed. This is the highest beside each site.

| Nearest site | ELF | Fractional position | Distance (Å) | Next nearest | Its distance (Å) |
| --- | --- | --- | --- | --- | --- |
| H3 | 1.00 | 0.533 0.014 0.236 | 0.71 | Cs14 | 3.08 |
| H22 | 1.00 | 0.500 0.486 0.736 | 0.65 | Cs11 | 2.91 |
| Cs3 | 0.92 | 0.150 0.686 0.986 | 0.92 | H1 | 2.46 |
| Cs2 | 0.92 | 0.283 0.257 0.139 | 0.89 | H21 | 2.60 |
| Cs13 | 0.92 | 0.767 0.957 0.625 | 0.91 | H13 | 2.70 |
| Cs6 | 0.92 | 0.750 0.486 0.611 | 0.88 | H27 | 2.81 |
| Cs5 | 0.92 | 0.700 0.671 0.847 | 0.87 | H24 | 2.36 |
| Cs15 | 0.92 | 0.900 0.314 0.417 | 0.91 | H23 | 2.63 |
| Cs4 | 0.92 | 0.217 0.100 0.639 | 0.89 | H28 | 2.70 |
| Cs11 | 0.92 | 0.283 0.600 0.611 | 0.90 | H18 | 2.54 |
| Cs12 | 0.92 | 0.517 0.186 0.833 | 0.92 | H17 | 2.60 |
| Cs10 | 0.91 | 0.300 0.914 0.125 | 0.92 | H21 | 2.47 |
| Cs8 | 0.91 | 0.717 0.286 0.194 | 0.92 | H26 | 2.57 |
| Cs1 | 0.91 | 0.200 0.471 0.417 | 0.88 | H28 | 2.86 |
| Cs9 | 0.91 | 0.267 0.986 0.361 | 0.89 | H5 | 2.71 |
| Cs16 | 0.91 | 0.783 0.800 0.125 | 0.87 | H12 | 2.35 |
| Cs14 | 0.91 | 0.517 0.814 0.486 | 0.89 | H14 | 2.75 |
| Cs7 | 0.91 | 0.950 0.800 0.403 | 0.88 | H14 | 2.55 |
| Sc | 0.89 | 0.067 0.214 0.986 | 0.59 | H16 | 1.67 |
| Fe | 0.69 | 0.967 0.986 0.000 | 0.48 | H1 | 1.28 |

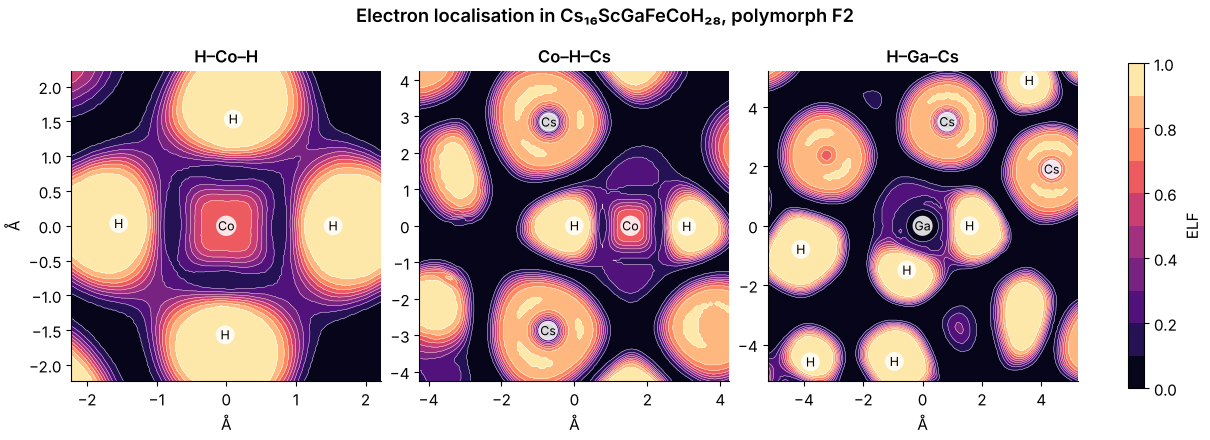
Ordering F2-1 (P1). The electron localisation function of the valence electrons in planes through H–Co–H, Co–H–Cs and H–Ga–Cs. Atoms within 0.35 Å of a plane are labelled, and values inside their cores mean nothing. Any specks or ragged edges where the density is low are numerical noise.

VASP averages an electron's electrostatic energy in the smooth density over a small sphere round each nucleus. Between atoms of one element, a lower energy tends to bind the core electrons more tightly. It isn't a core level, which also feels exchange and correlation, and the true shape of the atom's own shells inside its sphere. So calculated core levels can split by more or less. These are VASP's values in eV, with the atoms in order of atomic number.

```
 average (electrostatic) potential at core
       1 -32.6524       2 -32.8760       3 -30.8581       4 -34.0121       5 -30.8875
       6 -32.9648       7 -30.9089       8 -33.8985       9 -30.9225      10 -33.1882
      11 -33.2450      12 -32.6936      13 -30.7256      14 -30.7098      15 -33.2132
      16 -33.2224      17 -34.0784      18 -30.8408      19 -31.8474      20 -33.2108
      21 -31.8733      22 -30.8727      23 -34.1255      24 -32.7490      25 -32.5007
      26 -32.7869      27 -30.8638      28 -30.7886      29-105.8323      30 -93.2261
      31 -93.4478      32-119.1669      33 -77.2186      34 -77.1424      35 -77.3195
      36 -77.1645      37 -76.7302      38 -77.2292      39 -76.7817      40 -77.2690
      41 -76.9763      42 -77.0290      43 -77.0472      44 -77.0178      45 -77.2328
      46 -77.3059      47 -76.8992      48 -77.3442
```

| Site | Energy at the core (eV) | Below the element's mean (eV) | Madelung potential of the Bader charges (V) | Of the nominal charges (V) |
| --- | --- | --- | --- | --- |
| Cs1 | -77.219 | +0.11 | -5.83 | -7.99 |
| Cs2 | -77.142 | +0.04 | -5.76 | -7.83 |
| Cs3 | -77.320 | +0.21 | -5.78 | -8.20 |
| Cs4 | -77.165 | +0.06 | -6.13 | -8.12 |
| Cs5 | -76.730 | -0.38 | -6.25 | -8.75 |
| Cs6 | -77.229 | +0.12 | -5.91 | -7.77 |
| Cs7 | -76.782 | -0.33 | -6.35 | -8.90 |
| Cs8 | -77.269 | +0.16 | -5.88 | -7.55 |
| Cs9 | -76.976 | -0.13 | -6.08 | -8.46 |
| Cs10 | -77.029 | -0.08 | -5.95 | -8.12 |
| Cs11 | -77.047 | -0.06 | -6.13 | -8.25 |
| Cs12 | -77.018 | -0.09 | -6.20 | -8.37 |
| Cs13 | -77.233 | +0.13 | -6.04 | -8.60 |
| Cs14 | -77.306 | +0.20 | -5.76 | -8.16 |
| Cs15 | -76.899 | -0.21 | -6.19 | -8.32 |
| Cs16 | -77.344 | +0.24 | -5.97 | -8.60 |
| Sc | -105.832 | 0.00 | -18.26 | -26.36 |
| Ga | -119.167 | 0.00 | -11.95 | -31.30 |
| Fe | -93.226 | 0.00 | -13.15 | -36.05 |
| Co | -93.448 | 0.00 | -10.94 | -37.41 |
| H1 | -32.652 | +0.38 | +3.42 | +12.58 |
| H2 | -32.876 | +0.61 | +2.04 | +12.80 |
| H3 | -30.858 | -1.41 | +5.56 | +6.58 |
| H4 | -34.012 | +1.74 | +5.69 | +15.33 |
| H5 | -30.887 | -1.38 | +5.96 | +7.18 |
| H6 | -32.965 | +0.70 | +4.81 | +15.47 |
| H7 | -30.909 | -1.36 | +6.20 | +7.63 |
| H8 | -33.898 | +1.63 | +5.26 | +14.94 |
| H9 | -30.922 | -1.35 | +6.18 | +7.53 |
| H10 | -33.188 | +0.92 | +5.20 | +16.18 |
| H11 | -33.245 | +0.98 | +4.11 | +16.46 |
| H12 | -32.694 | +0.43 | +3.03 | +12.62 |
| H13 | -30.726 | -1.54 | +5.93 | +7.61 |
| H14 | -30.710 | -1.56 | +5.80 | +7.07 |
| H15 | -33.213 | +0.94 | +3.97 | +16.24 |
| H16 | -33.222 | +0.95 | +5.45 | +16.50 |
| H17 | -34.078 | +1.81 | +5.67 | +15.51 |
| H18 | -30.841 | -1.43 | +6.30 | +7.91 |
| H19 | -31.847 | -0.42 | +7.31 | +11.67 |
| H20 | -33.211 | +0.94 | +3.76 | +16.24 |
| H21 | -31.873 | -0.40 | +7.33 | +11.88 |
| H22 | -30.873 | -1.40 | +5.82 | +7.42 |
| H23 | -34.126 | +1.86 | +6.05 | +15.69 |
| H24 | -32.749 | +0.48 | +1.67 | +12.43 |
| H25 | -32.501 | +0.23 | +2.99 | +12.05 |
| H26 | -32.787 | +0.52 | +2.09 | +13.10 |
| H27 | -30.864 | -1.40 | +6.09 | +7.37 |
| H28 | -30.789 | -1.48 | +6.00 | +7.45 |

The Madelung potentials are Ewald sums over point charges at the other nuclei. A higher one binds electrons more tightly, but it leaves out the atom's own charge and the shapes of its neighbours, so it need not follow small shifts. Their energy, E = ½ Σ qV, is -2.27 eV per atom with the Bader charges and -8.92 with the nominal ones.

### Ordering F2-2 (P1)

The cell has 48 atoms, and these vectors in Å, which fix the axes x, y and z and all fractional coordinates: a₁ = (9.8713, 0.0082, 0.0044); a₂ = (3.7839, 10.8593, -0.0010); a₃ = (2.5056, 4.9635, 10.4569). The density is that of r²SCAN+rVV10 in VASP at 600 eV, on a 2×2×2 mesh of k-points, and is tabulated on a grid of 180×192×200 points. A Hubbard U − J of 1.5 eV on the d shell of Fe is added, as calculated in VASP for this composition, chosen within the range tried to match HSE06's moment, and the structure is kept as it was relaxed, without a U and with the relaxation's own spins. The spins are parallel, as in the relaxation, which need not be the lowest order.

```
       N       E                     dE             d eps       ncg     rms          rms(c)
DAV:   1     0.264198981578E+04    0.26420E+04   -0.92129E+04  6690   0.151E+03
DAV:   2    -0.139256605492E+03   -0.27812E+04   -0.26209E+04  9375   0.616E+02
DAV:   3    -0.635284457687E+03   -0.49603E+03   -0.49066E+03 10500   0.252E+02
DAV:   4    -0.665785183916E+03   -0.30501E+02   -0.30346E+02  8745   0.615E+01
DAV:   5    -0.667742040404E+03   -0.19569E+01   -0.19497E+01  9795   0.225E+01
DAV:   6    -0.667861907443E+03   -0.11987E+00   -0.11914E+00  7365   0.375E+00    0.457E+01
DAV:   7    -0.595607681225E+03    0.72254E+02   -0.11108E+02  9315   0.108E+02    0.298E+01
DAV:   8    -0.589610708281E+03    0.59970E+01   -0.24045E+01  9960   0.661E+01    0.246E+01
DAV:   9    -0.582654832798E+03    0.69559E+01   -0.17099E+01  9105   0.287E+01    0.165E+01
DAV:  10    -0.581344933163E+03    0.13099E+01   -0.12964E+01  9045   0.171E+01    0.108E+01
DAV:  11    -0.581445592474E+03   -0.10066E+00   -0.12471E+00  9630   0.656E+00    0.867E+00
DAV:  12    -0.581520430017E+03   -0.74838E-01   -0.85773E-01  9045   0.764E+00    0.297E+00
DAV:  13    -0.581504120717E+03    0.16309E-01   -0.25785E-01  9060   0.370E+00    0.160E+00
DAV:  14    -0.581494315528E+03    0.98052E-02   -0.78192E-02  9075   0.179E+00    0.833E-01
DAV:  15    -0.581495155231E+03   -0.83970E-03   -0.20382E-02  8850   0.868E-01    0.682E-01
DAV:  16    -0.581495312509E+03   -0.15728E-03   -0.69450E-03  8550   0.548E-01    0.517E-01
DAV:  17    -0.581494947216E+03    0.36529E-03   -0.34241E-03  9375   0.314E-01    0.142E-01
DAV:  18    -0.581495019385E+03   -0.72169E-04   -0.10547E-03  8880   0.179E-01    0.117E-01
DAV:  19    -0.581495104451E+03   -0.85066E-04   -0.62961E-04  9000   0.162E-01    0.908E-02
DAV:  20    -0.581495219243E+03   -0.11479E-03   -0.13131E-03  8880   0.174E-01    0.588E-02
DAV:  21    -0.581495271492E+03   -0.52248E-04   -0.18757E-04  8220   0.806E-02    0.426E-02
DAV:  22    -0.581495350317E+03   -0.78825E-04   -0.31010E-04  6420   0.849E-02    0.382E-02
DAV:  23    -0.581495450935E+03   -0.10062E-03   -0.53139E-04  7125   0.103E-01    0.359E-02
DAV:  24    -0.581495607452E+03   -0.15652E-03   -0.18635E-03  7125   0.172E-01    0.342E-02
DAV:  25    -0.581495684075E+03   -0.76623E-04   -0.42547E-04  7170   0.923E-02    0.319E-02
DAV:  26    -0.581495772149E+03   -0.88074E-04   -0.78023E-04  6975   0.116E-01    0.296E-02
DAV:  27    -0.581495932284E+03   -0.16013E-03   -0.90269E-03  8295   0.367E-01    0.294E-02
DAV:  28    -0.581496052501E+03   -0.12022E-03   -0.14905E-03  7275   0.150E-01    0.233E-02
DAV:  29    -0.581496103328E+03   -0.50828E-04   -0.79934E-04  7170   0.113E-01    0.185E-02
DAV:  30    -0.581496119823E+03   -0.16495E-04   -0.43529E-03  7335   0.251E-01    0.173E-02
DAV:  31    -0.581496169042E+03   -0.49219E-04   -0.12628E-04  7050   0.529E-02    0.100E-02
DAV:  32    -0.581496176498E+03   -0.74556E-05   -0.30027E-04  5970   0.786E-02    0.789E-03
DAV:  33    -0.581496183431E+03   -0.69337E-05   -0.21597E-05  5055   0.345E-02
   1 F= -.58149618E+03 E0= -.58149618E+03  d E =-.940894E-27  mag=     1.0000
```

This is critic2's table, with the atoms in order of atomic number. Volumes are in bohr³, each of 0.14818 Å³. The last column has the valence electrons in each basin, and the columns cp, ncp and mult, which label the sites, aren't used. Nor are Pop and Lap, the sums of the whole density and its Laplacian, which the cusps spoil.

```
* Integrated atomic properties
# Integrable properties 1 to 4
# Id   cp   ncp   Name  Z   mult     Volume            Pop             Lap          electrons
  1    1    1      H    1   --   6.96878616E+01  1.41108121E+00 -8.10191933E-01  1.41106734E+00
  2    2    2      H    1   --   7.26332323E+01  1.46335379E+00  1.15599483E-02  1.46331055E+00
  3    3    3      H    1   --   1.60829962E+02  1.75847191E+00  1.26258170E+00  1.75844743E+00
  4    4    4      H    1   --   1.03342448E+02  1.45593950E+00 -9.75806857E-01  1.45532873E+00
  5    5    5      H    1   --   1.53628079E+02  1.75869094E+00  1.19103563E-01  1.75868064E+00
  6    6    6      H    1   --   6.55106079E+01  1.46489924E+00  1.93521123E+00  1.46490051E+00
  7    7    7      H    1   --   1.44729780E+02  1.74957647E+00 -3.97195172E+00  1.74954823E+00
  8    8    8      H    1   --   1.15239366E+02  1.44444917E+00  9.98323159E-01  1.44383896E+00
  9    9    9      H    1   --   1.34910451E+02  1.75256474E+00  8.63519608E+00  1.75254247E+00
  10   10   10     H    1   --   6.50002271E+01  1.45822472E+00  1.48057104E-01  1.45823193E+00
  11   11   11     H    1   --   6.62261554E+01  1.52154152E+00  9.94685315E-01  1.52151180E+00
  12   12   12     H    1   --   5.87868662E+01  1.38738441E+00  2.78413024E-01  1.38737065E+00
  13   13   13     H    1   --   1.19442873E+02  1.73166740E+00  8.42631900E+00  1.73164746E+00
  14   14   14     H    1   --   1.48232656E+02  1.75265755E+00  1.20629608E+00  1.75263707E+00
  15   15   15     H    1   --   6.30412104E+01  1.50408725E+00  4.65374044E-01  1.50409333E+00
  16   16   16     H    1   --   6.12409867E+01  1.46891689E+00 -4.90214416E+00  1.46892743E+00
  17   17   17     H    1   --   8.38628312E+01  1.45494929E+00  9.00647119E-02  1.45430730E+00
  18   18   18     H    1   --   1.19031235E+02  1.74604414E+00  2.47364276E+00  1.74602463E+00
  19   19   19     H    1   --   1.10036130E+02  1.69008923E+00  4.08551200E-02  1.69006536E+00
  20   20   20     H    1   --   5.84417785E+01  1.48617218E+00  3.69548367E+00  1.48617669E+00
  21   21   21     H    1   --   1.00512514E+02  1.68288179E+00 -9.56542045E-01  1.68286434E+00
  22   22   22     H    1   --   1.49935962E+02  1.75644012E+00 -9.92108973E-02  1.75641957E+00
  23   23   23     H    1   --   8.85494189E+01  1.47246165E+00  2.72019897E-01  1.47184024E+00
  24   24   24     H    1   --   7.85989167E+01  1.45945456E+00  1.22988807E+00  1.45945684E+00
  25   25   25     H    1   --   8.90534743E+01  1.40949765E+00  7.60911501E-01  1.40949556E+00
  26   26   26     H    1   --   7.63027933E+01  1.47537460E+00 -7.83744932E-01  1.47536626E+00
  27   27   27     H    1   --   1.29479315E+02  1.74848912E+00 -1.46400205E+01  1.74846098E+00
  28   28   28     H    1   --   1.47349260E+02  1.74987539E+00  2.56316833E+00  1.74986411E+00
  29   29   29     Sc   21  --   7.26711320E+01  1.90547221E+01 -4.54630556E+00  9.17276810E+00
  30   30   30     Fe   26  --   7.96357880E+01  2.47367474E+01  2.25483887E+00  1.53091621E+01
  31   31   31     Co   27  --   8.35041568E+01  2.58442977E+01 -2.65635057E-01  1.66179445E+01
  32   32   32     Ga   31  --   1.18870632E+02  2.91829543E+01 -3.82964121E-01  1.20326350E+01
  33   33   33     Cs   55  --   2.82151364E+02  5.25377011E+01 -1.70936223E+00  8.22727181E+00
  34   34   34     Cs   55  --   2.53116692E+02  5.26145051E+01 -5.15774433E-02  8.24147510E+00
  35   35   35     Cs   55  --   2.61974152E+02  5.27899031E+01 -7.76124454E-01  8.23165229E+00
  36   36   36     Cs   55  --   3.17931772E+02  5.26066809E+01 -1.65501880E+00  8.20360151E+00
  37   37   37     Cs   55  --   2.69940958E+02  5.26822356E+01 -3.83243010E+00  8.24744740E+00
  38   38   38     Cs   55  --   2.75408082E+02  5.26162133E+01 -5.02254151E+00  8.22206801E+00
  39   39   39     Cs   55  --   2.61176950E+02  5.26364070E+01 -7.30122802E+00  8.24599662E+00
  40   40   40     Cs   55  --   2.73616812E+02  5.32309017E+01 -1.07954217E-01  8.21108041E+00
  41   41   41     Cs   55  --   2.51026880E+02  5.57502004E+01  1.01104900E+00  8.24808218E+00
  42   42   42     Cs   55  --   2.67308637E+02  5.25887512E+01  4.56881186E+00  8.23877167E+00
  43   43   43     Cs   55  --   2.73467290E+02  5.26122929E+01  3.58739707E+00  8.22120597E+00
  44   44   44     Cs   55  --   2.59750444E+02  5.32787852E+01 -5.89622441E+00  8.22325029E+00
  45   45   45     Cs   55  --   2.99499231E+02  5.85337997E+01 -2.23219749E+00  8.21873641E+00
  46   46   46     Cs   55  --   2.89940143E+02  5.32161325E+01  8.50977105E-01  8.22748755E+00
  47   47   47     Cs   55  --   2.64079859E+02  6.29162379E+01  1.21735609E+01  8.23608712E+00
  48   48   48     Cs   55  --   2.73625502E+02  5.26439182E+01  8.65387408E-01  8.21084993E+00
------------------------------------------------------------------------------------------------
  Sum                            7.56233287E+03  1.00628862E+03 -1.01862963E-12  2.29000000E+02
```

critic2 took 35.4 s, reading the grids included, with 16 threads (Intel(R) Xeon(R) Processor).

The basins hold 229.000 of the cell's 229 valence electrons, and fill 1120.62 of its 1120.62 Å³. An atom's charge is the valence count that the calculation gives it, less the electrons N in its basin. Its radius is that of a sphere of the basin's volume.

The moments are sums of VASP's spin density in soft-edged spheres round the atoms, as large as can be without overlapping (radii Fe 0.72 Å). They miss the spin between the spheres, so they can lie below VASP's projected moments.

| Site | Atoms | Fractional position | Valence | N | Charge (e) | Volume (Å³) | Radius (Å) | Moment in a sphere (μB) |
| --- | --- | --- | --- | --- | --- | --- | --- | --- |
| Cs1 | 1 | 0.237 0.503 0.339 | 9 | 8.227 | +0.773 | 41.81 | 2.15 | 0.00 |
| Cs2 | 1 | 0.333 0.325 0.092 | 9 | 8.242 | +0.758 | 37.51 | 2.08 | 0.00 |
| Cs3 | 1 | 0.176 0.728 0.900 | 9 | 8.232 | +0.768 | 38.82 | 2.10 | 0.00 |
| Cs4 | 1 | 0.305 0.086 0.657 | 9 | 8.204 | +0.796 | 47.11 | 2.24 | 0.00 |
| Cs5 | 1 | 0.625 0.636 0.861 | 9 | 8.247 | +0.753 | 40.00 | 2.12 | 0.00 |
| Cs6 | 1 | 0.825 0.431 0.655 | 9 | 8.222 | +0.778 | 40.81 | 2.14 | 0.00 |
| Cs7 | 1 | 0.923 0.841 0.332 | 9 | 8.246 | +0.754 | 38.70 | 2.10 | 0.00 |
| Cs8 | 1 | 0.721 0.225 0.158 | 9 | 8.211 | +0.789 | 40.55 | 2.13 | 0.00 |
| Cs9 | 1 | 0.190 0.027 0.320 | 9 | 8.248 | +0.752 | 37.20 | 2.07 | 0.00 |
| Cs10 | 1 | 0.353 0.858 0.089 | 9 | 8.239 | +0.761 | 39.61 | 2.11 | 0.00 |
| Cs11 | 1 | 0.219 0.564 0.661 | 9 | 8.221 | +0.779 | 40.52 | 2.13 | 0.00 |
| Cs12 | 1 | 0.595 0.148 0.888 | 9 | 8.223 | +0.777 | 38.49 | 2.09 | 0.00 |
| Cs13 | 1 | 0.851 0.926 0.661 | 9 | 8.219 | +0.781 | 44.38 | 2.20 | 0.00 |
| Cs14 | 1 | 0.528 0.748 0.466 | 9 | 8.227 | +0.773 | 42.96 | 2.17 | 0.00 |
| Cs15 | 1 | 0.906 0.345 0.334 | 9 | 8.236 | +0.764 | 39.13 | 2.11 | 0.00 |
| Cs16 | 1 | 0.791 0.753 0.086 | 9 | 8.211 | +0.789 | 40.55 | 2.13 | 0.00 |
| Sc | 1 | 0.076 0.235 0.928 | 11 | 9.173 | +1.827 | 10.77 | 1.37 | -0.02 |
| Ga | 1 | 0.566 0.330 0.517 | 13 | 12.033 | +0.967 | 17.61 | 1.61 | 0.00 |
| Fe | 1 | 0.971 0.451 0.987 | 16 | 15.309 | +0.691 | 11.80 | 1.41 | +0.90 |
| Co | 1 | 0.979 0.029 0.982 | 17 | 16.618 | +0.382 | 12.37 | 1.43 | 0.00 |
| H1 | 1 | 0.046 0.875 0.060 | 1 | 1.411 | -0.411 | 10.33 | 1.35 | 0.00 |
| H2 | 1 | 0.034 0.498 0.066 | 1 | 1.463 | -0.463 | 10.76 | 1.37 | -0.02 |
| H3 | 1 | 0.532 0.986 0.195 | 1 | 1.758 | -0.758 | 23.83 | 1.79 | 0.00 |
| H4 | 1 | 0.583 0.482 0.446 | 1 | 1.455 | -0.455 | 15.31 | 1.54 | 0.00 |
| H5 | 1 | 0.238 0.854 0.618 | 1 | 1.759 | -0.759 | 22.77 | 1.76 | 0.00 |
| H6 | 1 | 0.124 0.050 0.901 | 1 | 1.465 | -0.465 | 9.71 | 1.32 | 0.00 |
| H7 | 1 | 0.400 0.571 0.088 | 1 | 1.750 | -0.750 | 21.45 | 1.72 | 0.00 |
| H8 | 1 | 0.562 0.280 0.414 | 1 | 1.444 | -0.444 | 17.08 | 1.60 | 0.00 |
| H9 | 1 | 0.573 0.914 0.850 | 1 | 1.752 | -0.752 | 19.99 | 1.68 | 0.00 |
| H10 | 1 | 0.899 0.182 0.908 | 1 | 1.458 | -0.458 | 9.63 | 1.32 | 0.00 |
| H11 | 1 | 0.904 0.405 0.905 | 1 | 1.522 | -0.522 | 9.81 | 1.33 | -0.01 |
| H12 | 1 | 0.839 0.006 0.061 | 1 | 1.387 | -0.387 | 8.71 | 1.28 | 0.00 |
| H13 | 1 | 0.880 0.076 0.386 | 1 | 1.732 | -0.732 | 17.70 | 1.62 | 0.00 |
| H14 | 1 | 0.768 0.733 0.596 | 1 | 1.753 | -0.753 | 21.97 | 1.74 | 0.00 |
| H15 | 1 | 0.014 0.290 0.088 | 1 | 1.504 | -0.504 | 9.34 | 1.31 | -0.01 |
| H16 | 1 | 0.024 0.060 0.083 | 1 | 1.469 | -0.469 | 9.07 | 1.29 | 0.00 |
| H17 | 1 | 0.423 0.325 0.608 | 1 | 1.454 | -0.454 | 12.43 | 1.44 | 0.00 |
| H18 | 1 | 0.252 0.737 0.374 | 1 | 1.746 | -0.746 | 17.64 | 1.61 | 0.00 |
| H19 | 1 | 0.121 0.313 0.741 | 1 | 1.690 | -0.690 | 16.31 | 1.57 | 0.00 |
| H20 | 1 | 0.122 0.413 0.913 | 1 | 1.486 | -0.486 | 8.66 | 1.27 | -0.01 |
| H21 | 1 | 0.274 0.160 0.981 | 1 | 1.683 | -0.683 | 14.89 | 1.53 | 0.00 |
| H22 | 1 | 0.500 0.465 0.800 | 1 | 1.756 | -0.756 | 22.22 | 1.74 | 0.00 |
| H23 | 1 | 0.702 0.236 0.599 | 1 | 1.472 | -0.472 | 13.12 | 1.46 | 0.00 |
| H24 | 1 | 0.947 0.607 0.886 | 1 | 1.460 | -0.460 | 11.65 | 1.41 | -0.02 |
| H25 | 1 | 0.934 0.992 0.888 | 1 | 1.409 | -0.409 | 13.20 | 1.47 | 0.00 |
| H26 | 1 | 0.825 0.481 0.069 | 1 | 1.475 | -0.475 | 11.31 | 1.39 | -0.01 |
| H27 | 1 | 0.884 0.587 0.365 | 1 | 1.748 | -0.748 | 19.19 | 1.66 | 0.00 |
| H28 | 1 | 0.222 0.237 0.380 | 1 | 1.750 | -0.750 | 21.83 | 1.73 | 0.00 |

For an error bar the charges were found again in r²SCAN+U with lighter settings: 500 eV, a 1×1×1 mesh, a grid of 144×160×180 points and no rVV10.

```
* Integrated atomic properties
# Integrable properties 1 to 4
# Id   cp   ncp   Name  Z   mult     Volume            Pop             Lap          electrons
  1    1    1      H    1   --   6.95632022E+01  1.40896285E+00 -8.45182221E-01  1.40885095E+00
  2    2    2      H    1   --   7.25327223E+01  1.46322768E+00  6.30055652E-01  1.46320154E+00
  3    3    3      H    1   --   1.60530676E+02  1.76299248E+00  5.38701241E-01  1.76306232E+00
  4    4    4      H    1   --   1.03033346E+02  1.45234528E+00  2.09512486E+00  1.45236843E+00
  5    5    5      H    1   --   1.53975791E+02  1.76289031E+00  2.83322953E+00  1.76353711E+00
  6    6    6      H    1   --   6.53660721E+01  1.46035821E+00 -2.72998161E+00  1.46028884E+00
  7    7    7      H    1   --   1.44889047E+02  1.75303605E+00  5.38441379E+00  1.75306149E+00
  8    8    8      H    1   --   1.15078859E+02  1.44439309E+00  1.20686986E+00  1.44474206E+00
  9    9    9      H    1   --   1.34885405E+02  1.75565423E+00 -2.11070311E+01  1.75590489E+00
  10   10   10     H    1   --   6.47584989E+01  1.45524017E+00 -2.11173139E-01  1.45513270E+00
  11   11   11     H    1   --   6.62519878E+01  1.52060914E+00 -2.82205289E+00  1.52060710E+00
  12   12   12     H    1   --   5.86165755E+01  1.38254115E+00 -7.20634385E-01  1.38244839E+00
  13   13   13     H    1   --   1.19860803E+02  1.73633608E+00 -3.44004906E+00  1.73688546E+00
  14   14   14     H    1   --   1.48451352E+02  1.75465577E+00  7.12516195E-01  1.75534608E+00
  15   15   15     H    1   --   6.31836486E+01  1.50277012E+00 -6.34836275E-02  1.50276226E+00
  16   16   16     H    1   --   6.15684319E+01  1.47245725E+00 -1.08455824E+00  1.47243430E+00
  17   17   17     H    1   --   8.37277846E+01  1.45075659E+00 -5.81075884E-01  1.45052319E+00
  18   18   18     H    1   --   1.19302064E+02  1.75033170E+00 -3.63454605E+00  1.75067485E+00
  19   19   19     H    1   --   1.09816055E+02  1.69147133E+00 -5.82010221E-01  1.69158678E+00
  20   20   20     H    1   --   5.83449537E+01  1.48299298E+00 -1.01656764E+00  1.48291774E+00
  21   21   21     H    1   --   1.00303125E+02  1.68552713E+00  4.40288879E-03  1.68544249E+00
  22   22   22     H    1   --   1.50246154E+02  1.76120610E+00  6.45482361E-01  1.76136195E+00
  23   23   23     H    1   --   8.87028980E+01  1.46861199E+00  3.51107282E-01  1.46849337E+00
  24   24   24     H    1   --   7.85512704E+01  1.45699861E+00 -5.52327365E+00  1.45688249E+00
  25   25   25     H    1   --   8.95511291E+01  1.41328716E+00 -1.64184743E-01  1.41316903E+00
  26   26   26     H    1   --   7.61012701E+01  1.47154578E+00  4.34355189E+00  1.47135925E+00
  27   27   27     H    1   --   1.29680204E+02  1.75530644E+00  2.87874382E+00  1.75571375E+00
  28   28   28     H    1   --   1.48127306E+02  1.75776551E+00 -2.30083615E+00  1.75868277E+00
  29   29   29     Sc   21  --   7.28014480E+01  1.90162524E+01  3.39592637E+00  9.16816608E+00
  30   30   30     Fe   26  --   7.98948384E+01  2.63289070E+01 -1.33492263E+00  1.53227695E+01
  31   31   31     Co   27  --   8.32896463E+01  2.58430856E+01 -2.14763223E-01  1.66319288E+01
  32   32   32     Ga   31  --   1.18995241E+02  2.91744147E+01 -1.10255691E+00  1.20467693E+01
  33   33   33     Cs   55  --   2.82060135E+02  5.26496571E+01  7.39460896E-01  8.22128853E+00
  34   34   34     Cs   55  --   2.52628406E+02  5.29728361E+01 -2.12397225E+00  8.23578370E+00
  35   35   35     Cs   55  --   2.61860891E+02  5.21896660E+01 -1.70595900E+00  8.22945130E+00
  36   36   36     Cs   55  --   3.18600298E+02  5.45179165E+01  2.99465807E+00  8.20164480E+00
  37   37   37     Cs   55  --   2.69617237E+02  6.25495265E+01  1.84461768E+01  8.24399630E+00
  38   38   38     Cs   55  --   2.75873976E+02  5.43877091E+01  7.13186104E-01  8.22106810E+00
  39   39   39     Cs   55  --   2.61060587E+02  5.26233085E+01 -5.34551508E-01  8.24227628E+00
  40   40   40     Cs   55  --   2.73317381E+02  5.29748946E+01 -1.74134324E+00  8.20707231E+00
  41   41   41     Cs   55  --   2.50637934E+02  5.22425292E+01  5.11517001E+00  8.24245970E+00
  42   42   42     Cs   55  --   2.66988008E+02  5.43411777E+01 -1.36758419E-01  8.23289087E+00
  43   43   43     Cs   55  --   2.73530088E+02  5.25827164E+01 -2.89552304E+00  8.21892560E+00
  44   44   44     Cs   55  --   2.59543394E+02  5.21922693E+01  6.85506145E+00  8.21808973E+00
  45   45   45     Cs   55  --   2.99853115E+02  5.26121285E+01  1.58183676E+00  8.21645349E+00
  46   46   46     Cs   55  --   2.89513193E+02  5.32100541E+01  1.83025879E-01  8.22521594E+00
  47   47   47     Cs   55  --   2.63773214E+02  5.24815783E+01 -9.15349485E-01  8.23078326E+00
  48   48   48     Cs   55  --   2.73493205E+02  5.25728044E+01 -2.11636134E+00  8.20552593E+00
------------------------------------------------------------------------------------------------
  Sum                            7.56233287E+03  1.00169770E+03 -2.57460719E-11  2.29000001E+02
```

critic2 took 11.3 s, reading the grids included, with 16 threads (Intel(R) Xeon(R) Processor).

Then they were found with those settings in the hybrid HSE06, with no U.

```
       N       E                     dE             d eps       ncg     rms          rms(c)
DAV:   1    -0.195865470324E+03   -0.19587E+03   -0.56995E+00   960   0.128E+01    0.452E+01
DAV:   2    -0.195932777012E+03   -0.67307E-01   -0.43590E-01   840   0.407E+00    0.381E+01
DAV:   3    -0.195927713835E+03    0.50632E-02   -0.37534E-02  1320   0.115E+00    0.314E+01
DAV:   4    -0.195925398235E+03    0.23156E-02   -0.12359E-02  1260   0.613E-01    0.241E+01
DAV:   5    -0.195924969569E+03    0.42867E-03   -0.36247E-03  1080   0.323E-01    0.183E+01
DAV:   6    -0.195925014014E+03   -0.44445E-04   -0.16216E-03   960   0.248E-01    0.140E+01
DAV:   7    -0.195925150681E+03   -0.13667E-03   -0.75023E-04   720   0.185E-01    0.107E+01
DAV:   8    -0.195925307394E+03   -0.15671E-03   -0.68294E-04   840   0.162E-01    0.822E+00
DAV:   9    -0.195925431361E+03   -0.12397E-03   -0.32561E-04   720   0.106E-01    0.625E+00
DAV:  10    -0.195925527233E+03   -0.95872E-04   -0.25008E-04   720   0.999E-02    0.477E+00
DAV:  11    -0.195925621662E+03   -0.94429E-04   -0.40401E-04   840   0.786E-02    0.363E+00
DAV:  12    -0.195925704917E+03   -0.83255E-04   -0.34798E-04   840   0.777E-02    0.277E+00
DAV:  13    -0.195925755571E+03   -0.50654E-04   -0.96134E-05   720   0.623E-02    0.211E+00
DAV:  14    -0.195925790251E+03   -0.34679E-04   -0.82265E-05   720   0.580E-02
   1 F= -.19592579E+03 E0= -.19592579E+03  d E =-.356353E-17  mag=     1.0000
```

```
* Integrated atomic properties
# Integrable properties 1 to 4
# Id   cp   ncp   Name  Z   mult     Volume            Pop             Lap          electrons
  1    1    1      H    1   --   6.98549841E+01  1.41048750E+00 -7.59729656E-01  1.41038607E+00
  2    2    2      H    1   --   7.23559366E+01  1.45531714E+00  6.48816697E-01  1.45532498E+00
  3    3    3      H    1   --   1.61002196E+02  1.76110533E+00  5.13044470E-01  1.76104603E+00
  4    4    4      H    1   --   1.03769676E+02  1.45947632E+00  2.01470497E+00  1.45903190E+00
  5    5    5      H    1   --   1.54105499E+02  1.75951830E+00  2.40154898E+00  1.75946716E+00
  6    6    6      H    1   --   6.52646051E+01  1.45993421E+00 -2.86622707E+00  1.45986846E+00
  7    7    7      H    1   --   1.45082822E+02  1.74927687E+00  5.74303151E+00  1.74930511E+00
  8    8    8      H    1   --   1.15952142E+02  1.45169274E+00  1.16208891E+00  1.45131920E+00
  9    9    9      H    1   --   1.35100485E+02  1.75151253E+00 -2.06260411E+01  1.75146570E+00
  10   10   10     H    1   --   6.47122789E+01  1.45626808E+00 -4.80283872E-02  1.45624190E+00
  11   11   11     H    1   --   6.59726337E+01  1.51578171E+00 -2.68821284E+00  1.51576705E+00
  12   12   12     H    1   --   5.88662105E+01  1.38367790E+00 -6.72392164E-01  1.38353264E+00
  13   13   13     H    1   --   1.19885305E+02  1.73251058E+00 -3.28795862E+00  1.73234145E+00
  14   14   14     H    1   --   1.48435185E+02  1.75081726E+00  5.73364946E-01  1.75076046E+00
  15   15   15     H    1   --   6.30352855E+01  1.49862946E+00 -1.46300850E-01  1.49855693E+00
  16   16   16     H    1   --   6.16026092E+01  1.47271175E+00 -1.11675494E+00  1.47264895E+00
  17   17   17     H    1   --   8.43358590E+01  1.45746188E+00 -4.84760725E-01  1.45692332E+00
  18   18   18     H    1   --   1.19463055E+02  1.74524581E+00 -3.70516842E+00  1.74513182E+00
  19   19   19     H    1   --   1.09808382E+02  1.69351106E+00 -5.49327483E-01  1.69370215E+00
  20   20   20     H    1   --   5.81968900E+01  1.48011140E+00 -6.83817025E-01  1.47998484E+00
  21   21   21     H    1   --   1.00355891E+02  1.68775720E+00 -1.21338734E-01  1.68779107E+00
  22   22   22     H    1   --   1.50793245E+02  1.75903024E+00  3.27219856E-01  1.75902380E+00
  23   23   23     H    1   --   8.92745914E+01  1.47480543E+00  2.68969597E-01  1.47427356E+00
  24   24   24     H    1   --   7.83869948E+01  1.44963196E+00 -5.28429683E+00  1.44963620E+00
  25   25   25     H    1   --   8.98407669E+01  1.41495831E+00  5.93257759E-03  1.41494551E+00
  26   26   26     H    1   --   7.59233424E+01  1.46447455E+00  4.20976430E+00  1.46440017E+00
  27   27   27     H    1   --   1.29851776E+02  1.75060743E+00  2.24688768E+00  1.75045318E+00
  28   28   28     H    1   --   1.47973294E+02  1.75346857E+00 -2.05299891E+00  1.75346455E+00
  29   29   29     Sc   21  --   7.25183258E+01  1.89740714E+01  3.21793791E+00  9.12639326E+00
  30   30   30     Fe   26  --   8.14610257E+01  2.63758263E+01 -1.42307967E+00  1.53696525E+01
  31   31   31     Co   27  --   8.35727320E+01  2.58622470E+01 -1.11495075E-01  1.66508634E+01
  32   32   32     Ga   31  --   1.16979758E+02  2.91432601E+01 -1.04418813E+00  1.20156945E+01
  33   33   33     Cs   55  --   2.81858585E+02  5.26538018E+01  6.95747621E-01  8.22542399E+00
  34   34   34     Cs   55  --   2.52211062E+02  5.29749500E+01 -1.91725581E+00  8.23881548E+00
  35   35   35     Cs   55  --   2.61490217E+02  5.21906893E+01 -1.65547117E+00  8.23161147E+00
  36   36   36     Cs   55  --   3.18997146E+02  5.45205562E+01  3.19714768E+00  8.20362423E+00
  37   37   37     Cs   55  --   2.69385640E+02  6.25545089E+01  1.87858805E+01  8.24950978E+00
  38   38   38     Cs   55  --   2.75692049E+02  5.43901848E+01  5.21947405E-01  8.22380375E+00
  39   39   39     Cs   55  --   2.60693957E+02  5.26267768E+01 -6.13090809E-01  8.24582876E+00
  40   40   40     Cs   55  --   2.72888325E+02  5.29735737E+01 -1.69990528E+00  8.20675883E+00
  41   41   41     Cs   55  --   2.50189807E+02  5.22460320E+01  4.81755229E+00  8.24585999E+00
  42   42   42     Cs   55  --   2.66661591E+02  5.43437455E+01 -5.96321880E-01  8.23650750E+00
  43   43   43     Cs   55  --   2.73304141E+02  5.25854145E+01 -2.43350390E+00  8.22229188E+00
  44   44   44     Cs   55  --   2.59258080E+02  5.21948291E+01  6.03547750E+00  8.22172496E+00
  45   45   45     Cs   55  --   2.99813752E+02  5.26150170E+01  1.41648101E+00  8.21917548E+00
  46   46   46     Cs   55  --   2.89452571E+02  5.32138749E+01  2.11147325E-01  8.22862695E+00
  47   47   47     Cs   55  --   2.63452650E+02  5.24853054E+01 -4.07401975E-01  8.23382829E+00
  48   48   48     Cs   55  --   2.73249515E+02  5.25733655E+01 -2.01962627E+00  8.20721201E+00
------------------------------------------------------------------------------------------------
  Sum                            7.56233287E+03  1.00169781E+03 -2.81898949E-11  2.29000001E+02
```

The error bar is the root of the sum of the squares of the two changes in each element's mean. It covers the settings and the choice between these two functionals, and not the choice of how to divide space.

| Element | First run (e) | Lighter settings (e) | HSE06 (e) | ± |
| --- | --- | --- | --- | --- |
| Cs | +0.772 | +0.775 | +0.772 | 0.005 |
| Sc | +1.827 | +1.832 | +1.874 | 0.042 |
| Ga | +0.967 | +0.953 | +0.984 | 0.034 |
| Fe | +0.691 | +0.677 | +0.630 | 0.049 |
| Co | +0.382 | +0.368 | +0.349 | 0.024 |
| H | -0.579 | -0.580 | -0.578 | 0.002 |

Hirshfeld's rule divides space otherwise. It shares the density at each point among the atoms in proportion to their free, neutral densities, and usually gives smaller charges. Here it was applied to the smooth valence density of the first run.

```
* Integrated atomic properties
# Integrable properties 1 to 4
# Id   cp   ncp   Name  Z   mult     Volume            Pop             Lap          electrons
  1    1    1      H    1   --   4.34264331E+01  1.13920638E+00  2.60186753E-01  1.13964598E+00
  2    2    2      H    1   --   4.39203950E+01  1.15208074E+00  1.82251885E-01  1.15273100E+00
  3    3    3      H    1   --   7.49904416E+01  1.28992154E+00 -4.21835313E-01  1.28918919E+00
  4    4    4      H    1   --   5.64288573E+01  1.12153726E+00  1.10734815E-01  1.11473954E+00
  5    5    5      H    1   --   7.34692339E+01  1.30954713E+00 -4.01690919E-01  1.30857459E+00
  6    6    6      H    1   --   3.99802299E+01  1.12652853E+00  2.45184660E-01  1.12694690E+00
  7    7    7      H    1   --   7.00663178E+01  1.31709754E+00 -3.78707607E-01  1.31581324E+00
  8    8    8      H    1   --   6.13673010E+01  1.11550806E+00  1.10735341E-01  1.10879443E+00
  9    9    9      H    1   --   6.95075511E+01  1.31691279E+00 -3.84425412E-01  1.31574481E+00
  10   10   10     H    1   --   3.92117320E+01  1.11874975E+00  2.57925568E-01  1.11921269E+00
  11   11   11     H    1   --   3.85507025E+01  1.13010626E+00  1.70971177E-01  1.13057456E+00
  12   12   12     H    1   --   4.12130957E+01  1.14009055E+00  3.26143707E-01  1.14050924E+00
  13   13   13     H    1   --   6.33310515E+01  1.32898698E+00 -3.39276747E-01  1.32717453E+00
  14   14   14     H    1   --   6.97892520E+01  1.32121746E+00 -3.75855700E-01  1.31991420E+00
  15   15   15     H    1   --   3.79668391E+01  1.12163207E+00  1.34817289E-01  1.12208149E+00
  16   16   16     H    1   --   3.73061768E+01  1.11553460E+00  2.42425409E-01  1.11588024E+00
  17   17   17     H    1   --   5.23985409E+01  1.12869500E+00  1.38911565E-01  1.12165984E+00
  18   18   18     H    1   --   6.43825274E+01  1.31998648E+00 -3.63753367E-01  1.31852125E+00
  19   19   19     H    1   --   5.56372475E+01  1.22984853E+00 -2.82156581E-01  1.22843942E+00
  20   20   20     H    1   --   3.69245618E+01  1.13234486E+00  2.04550240E-01  1.13266028E+00
  21   21   21     H    1   --   5.20019353E+01  1.21959865E+00 -2.67386725E-01  1.21810885E+00
  22   22   22     H    1   --   7.30307500E+01  1.29853827E+00 -4.09583283E-01  1.29763746E+00
  23   23   23     H    1   --   5.32041118E+01  1.13601056E+00  1.16213632E-01  1.12914182E+00
  24   24   24     H    1   --   4.70071411E+01  1.14093981E+00  1.39797236E-01  1.14184679E+00
  25   25   25     H    1   --   4.92077560E+01  1.12752815E+00  2.36581737E-01  1.12837861E+00
  26   26   26     H    1   --   4.56365849E+01  1.15855949E+00  1.56349858E-01  1.15906919E+00
  27   27   27     H    1   --   6.72837907E+01  1.31817603E+00 -3.72211104E-01  1.31680535E+00
  28   28   28     H    1   --   6.96144771E+01  1.32627085E+00 -3.66705159E-01  1.32485892E+00
  29   29   29     Sc   21  --   1.84822163E+02  2.05482079E+01  7.68376172E-01  1.06694648E+01
  30   30   30     Fe   26  --   1.33160107E+02  2.55622097E+01 -2.15755291E+00  1.61182121E+01
  31   31   31     Co   27  --   1.26700673E+02  2.64450682E+01 -2.80900349E+00  1.72043820E+01
  32   32   32     Ga   31  --   1.91090225E+02  3.00015292E+01 -1.24762925E+00  1.28756142E+01
  33   33   33     Cs   55  --   3.49512263E+02  5.29631247E+01  4.21585862E-01  8.65398339E+00
  34   34   34     Cs   55  --   3.18895309E+02  5.30421223E+01  4.29743600E-01  8.67214980E+00
  35   35   35     Cs   55  --   3.21247393E+02  5.32015922E+01  4.36310356E-01  8.64600690E+00
  36   36   36     Cs   55  --   3.84569621E+02  5.30063239E+01  3.96033156E-01  8.60487145E+00
  37   37   37     Cs   55  --   3.38982852E+02  5.31250495E+01  4.17065972E-01  8.69307910E+00
  38   38   38     Cs   55  --   3.35980019E+02  5.30277732E+01  4.12769857E-01  8.63621670E+00
  39   39   39     Cs   55  --   3.26677961E+02  5.30792298E+01  4.24895737E-01  8.69139670E+00
  40   40   40     Cs   55  --   3.31383730E+02  5.36243776E+01  4.12812214E-01  8.60809863E+00
  41   41   41     Cs   55  --   3.21533683E+02  5.62061121E+01  4.36123576E-01  8.70593998E+00
  42   42   42     Cs   55  --   3.25541802E+02  5.30134834E+01  4.17270979E-01  8.66621068E+00
  43   43   43     Cs   55  --   3.33760139E+02  5.30376636E+01  4.16725269E-01  8.64902133E+00
  44   44   44     Cs   55  --   3.23493461E+02  5.37193230E+01  4.69406024E-01  8.66587462E+00
  45   45   45     Cs   55  --   3.67666956E+02  5.89462416E+01  4.11405367E-01  8.63239980E+00
  46   46   46     Cs   55  --   3.64175040E+02  5.36492832E+01  4.10078611E-01  8.66160971E+00
  47   47   47     Cs   55  --   3.28760716E+02  6.33432325E+01  4.33918374E-01  8.66587427E+00
  48   48   48     Cs   55  --   3.27523721E+02  5.30455218E+01  4.29471567E-01  8.61493981E+00
------------------------------------------------------------------------------------------------
  Sum                            7.56233287E+03  1.00628862E+03 -2.71501960E-09  2.29000000E+02
```

critic2 took 91.7 s, reading the grids included, with 16 threads (Intel(R) Xeon(R) Processor).

| Element | Valence | Mean N | Hirshfeld charge (e) | Bader charge (e) |
| --- | --- | --- | --- | --- |
| Cs | 9 | 8.654 | +0.346 | +0.772 |
| Sc | 11 | 10.669 | +0.331 | +1.827 |
| Ga | 13 | 12.876 | +0.124 | +0.967 |
| Fe | 16 | 16.118 | -0.118 | +0.691 |
| Co | 17 | 17.204 | -0.204 | +0.382 |
| H | 1 | 1.202 | -0.202 | -0.579 |

The nominal charges are oxidation states that were assumed with the composition, and not calculated, so they need not be this structure's. Against them the mean Bader charges are Cs +0.77 for +1 (77%), Sc +1.83 for +3 (61%), Ga +0.97 for +3 (32%), Fe +0.69 for +3 (23%), Co +0.38 for +3 (13%) and H -0.58 for -1 (58%).

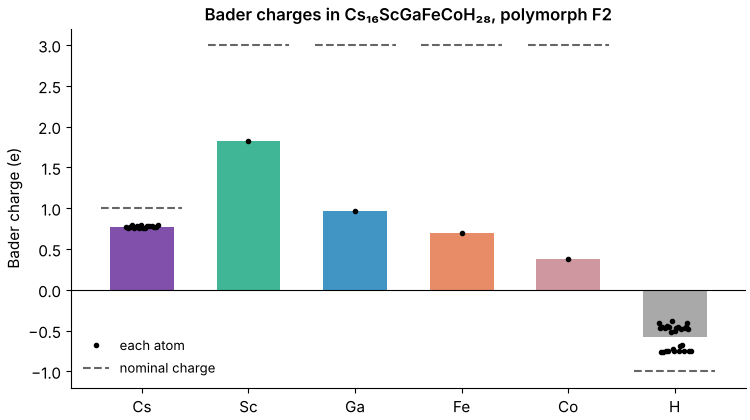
Ordering F2-2 (P1). The Bader charge of each atom (dots) and each element's mean (bars), with the assumed nominal charges (dashed).

Neighbours are pairs with no third atom in the sphere that they span, and within 1.2 times either atom's nearest distance, with each distance scaled by the two covalent radii. A contact with under a fifth of the density of the densest one between the same elements is left out, as is one whose line dips twice. Along each pair's straight line the density of all electrons was interpolated, and its least value found. That lies close to the bond critical point of an unbent bond. It is low where closed shells touch, and higher where electrons are shared. Its place divides the distance into two radii.

| Pair | Distance (Å) | In the cell | Least density (e/Å³) | First radius (Å) | Second radius (Å) |
| --- | --- | --- | --- | --- | --- |
| Ga–H17 | 1.585 | 1 | 0.754 | 0.97 | 0.62 |
| Ga–H8 | 1.585 | 1 | 0.755 | 0.97 | 0.62 |
| Ga–H4 | 1.589 | 1 | 0.745 | 0.97 | 0.62 |
| Ga–H23 | 1.595 | 1 | 0.734 | 0.97 | 0.62 |
| Co–H12 | 1.520 | 1 | 0.813 | 0.96 | 0.56 |
| Co–H1 | 1.542 | 1 | 0.759 | 0.96 | 0.59 |
| Co–H25 | 1.546 | 1 | 0.755 | 0.96 | 0.59 |
| Co–H10 | 1.564 | 1 | 0.705 | 0.95 | 0.61 |
| Co–H6 | 1.568 | 1 | 0.700 | 0.96 | 0.61 |
| Co–H16 | 1.575 | 1 | 0.685 | 0.96 | 0.61 |
| Fe–H2 | 1.583 | 1 | 0.708 | 0.98 | 0.60 |
| Fe–H26 | 1.595 | 1 | 0.707 | 0.99 | 0.61 |
| Fe–H24 | 1.595 | 1 | 0.703 | 0.99 | 0.61 |
| Fe–H20 | 1.597 | 1 | 0.691 | 0.97 | 0.62 |
| Fe–H11 | 1.621 | 1 | 0.630 | 0.99 | 0.63 |
| Fe–H15 | 1.632 | 1 | 0.630 | 1.00 | 0.64 |
| Sc–H21 | 1.961 | 1 | 0.389 | 1.14 | 0.82 |
| Sc–H19 | 1.984 | 1 | 0.372 | 1.15 | 0.83 |
| Sc–H11 | 2.076 | 1 | 0.283 | 1.18 | 0.89 |
| Sc–H10 | 2.119 | 1 | 0.271 | 1.19 | 0.93 |
| Sc–H16 | 2.124 | 1 | 0.267 | 1.19 | 0.93 |
| Sc–H20 | 2.158 | 1 | 0.242 | 1.21 | 0.95 |
| Sc–H15 | 2.173 | 1 | 0.236 | 1.22 | 0.96 |
| Sc–H6 | 2.182 | 1 | 0.240 | 1.22 | 0.96 |
| Sc–Co | 2.603 | 1 | 0.279 | 1.20 | 1.41 |
| Cs11–H20 | 2.809 | 1 | 0.097 | 1.71 | 1.10 |
| Cs2–H20 | 2.886 | 1 | 0.090 | 1.73 | 1.15 |
| Cs13–H13 | 2.887 | 1 | 0.104 | 1.70 | 1.18 |
| Cs8–H13 | 2.896 | 1 | 0.105 | 1.71 | 1.19 |
| Cs7–H27 | 2.900 | 1 | 0.103 | 1.74 | 1.16 |
| Cs1–H28 | 2.912 | 1 | 0.102 | 1.72 | 1.19 |
| Cs15–H27 | 2.913 | 1 | 0.101 | 1.72 | 1.19 |
| Cs9–H13 | 2.925 | 1 | 0.102 | 1.73 | 1.20 |
| Cs15–H26 | 2.929 | 1 | 0.086 | 1.76 | 1.17 |
| Cs3–H1 | 2.932 | 1 | 0.085 | 1.76 | 1.17 |
| Cs1–H7 | 2.936 | 1 | 0.097 | 1.73 | 1.20 |
| Cs7–H13 | 2.939 | 1 | 0.100 | 1.73 | 1.20 |
| Cs9–H28 | 2.940 | 1 | 0.098 | 1.73 | 1.21 |
| Cs15–H13 | 2.950 | 1 | 0.098 | 1.74 | 1.21 |
| Cs2–H2 | 2.952 | 1 | 0.086 | 1.74 | 1.21 |
| Cs9–H18 | 2.955 | 1 | 0.097 | 1.74 | 1.21 |
| Cs6–H19 | 2.959 | 1 | 0.089 | 1.75 | 1.21 |
| Cs10–H21 | 2.965 | 1 | 0.084 | 1.75 | 1.22 |
| Cs5–H26 | 2.966 | 1 | 0.083 | 1.75 | 1.22 |
| Cs1–H18 | 2.969 | 1 | 0.094 | 1.75 | 1.22 |
| Cs3–H7 | 2.969 | 1 | 0.096 | 1.75 | 1.22 |
| Cs16–H12 | 2.972 | 1 | 0.078 | 1.78 | 1.19 |
| Cs3–H5 | 2.976 | 1 | 0.092 | 1.76 | 1.22 |
| Cs4–H6 | 2.977 | 1 | 0.071 | 1.79 | 1.19 |
| Cs7–H12 | 2.997 | 1 | 0.078 | 1.77 | 1.23 |
| Cs5–H14 | 3.002 | 1 | 0.088 | 1.77 | 1.23 |
| Cs2–H21 | 3.004 | 1 | 0.080 | 1.77 | 1.23 |
| Cs12–H9 | 3.004 | 1 | 0.087 | 1.77 | 1.23 |
| Cs14–H14 | 3.005 | 1 | 0.089 | 1.77 | 1.23 |
| Cs5–H9 | 3.007 | 1 | 0.086 | 1.77 | 1.23 |
| Cs11–H19 | 3.009 | 1 | 0.079 | 1.78 | 1.23 |
| Cs12–H12 | 3.012 | 1 | 0.073 | 1.81 | 1.20 |
| Cs15–H28 | 3.016 | 1 | 0.087 | 1.78 | 1.24 |
| Cs8–H12 | 3.030 | 1 | 0.072 | 1.79 | 1.24 |
| Cs13–H14 | 3.037 | 1 | 0.082 | 1.79 | 1.25 |
| Cs5–H22 | 3.039 | 1 | 0.081 | 1.79 | 1.25 |
| Cs10–H6 | 3.041 | 1 | 0.072 | 1.79 | 1.25 |
| Cs11–H18 | 3.041 | 1 | 0.083 | 1.79 | 1.25 |
| Cs3–H2 | 3.042 | 1 | 0.071 | 1.79 | 1.25 |
| Cs7–H14 | 3.043 | 1 | 0.081 | 1.80 | 1.25 |
| Cs6–H10 | 3.047 | 1 | 0.065 | 1.83 | 1.22 |
| Cs14–H4 | 3.047 | 1 | 0.058 | 1.86 | 1.19 |
| Cs15–H2 | 3.053 | 1 | 0.072 | 1.80 | 1.25 |
| Cs10–H1 | 3.056 | 1 | 0.071 | 1.80 | 1.25 |
| Cs4–H28 | 3.060 | 1 | 0.078 | 1.77 | 1.29 |
| Cs11–H17 | 3.063 | 1 | 0.058 | 1.84 | 1.23 |
| Cs5–H11 | 3.065 | 1 | 0.069 | 1.81 | 1.26 |
| Cs6–H27 | 3.070 | 1 | 0.078 | 1.78 | 1.29 |
| Cs5–H7 | 3.072 | 1 | 0.077 | 1.81 | 1.26 |
| Cs8–H15 | 3.075 | 1 | 0.068 | 1.81 | 1.26 |
| Cs10–H18 | 3.078 | 1 | 0.079 | 1.79 | 1.29 |
| Cs7–H1 | 3.080 | 1 | 0.069 | 1.82 | 1.26 |
| Cs6–H14 | 3.083 | 1 | 0.078 | 1.79 | 1.29 |
| Cs3–H24 | 3.085 | 1 | 0.067 | 1.82 | 1.26 |
| Cs8–H26 | 3.086 | 1 | 0.069 | 1.82 | 1.27 |
| Cs2–H7 | 3.087 | 1 | 0.079 | 1.79 | 1.30 |
| Cs6–H11 | 3.087 | 1 | 0.061 | 1.85 | 1.23 |
| Cs7–H16 | 3.089 | 1 | 0.066 | 1.82 | 1.27 |
| Cs4–H19 | 3.096 | 1 | 0.066 | 1.83 | 1.27 |
| Cs4–H17 | 3.097 | 1 | 0.058 | 1.86 | 1.24 |
| Cs12–H21 | 3.102 | 1 | 0.064 | 1.83 | 1.27 |
| Cs16–H27 | 3.105 | 1 | 0.076 | 1.80 | 1.30 |
| Cs14–H3 | 3.106 | 1 | 0.074 | 1.80 | 1.30 |
| Cs10–H9 | 3.123 | 1 | 0.073 | 1.81 | 1.31 |
| Cs16–H26 | 3.126 | 1 | 0.062 | 1.84 | 1.28 |
| Cs7–H18 | 3.131 | 1 | 0.073 | 1.82 | 1.32 |
| Cs12–H23 | 3.133 | 1 | 0.058 | 1.85 | 1.28 |
| Cs2–H28 | 3.137 | 1 | 0.073 | 1.82 | 1.32 |
| Cs11–H22 | 3.138 | 1 | 0.068 | 1.82 | 1.32 |
| Cs12–H22 | 3.143 | 1 | 0.070 | 1.82 | 1.32 |
| Cs5–H24 | 3.146 | 1 | 0.064 | 1.82 | 1.32 |
| Cs13–H9 | 3.148 | 1 | 0.069 | 1.83 | 1.32 |
| Cs3–H25 | 3.150 | 1 | 0.062 | 1.83 | 1.32 |
| Cs15–H15 | 3.156 | 1 | 0.061 | 1.86 | 1.29 |
| Cs16–H1 | 3.161 | 1 | 0.061 | 1.83 | 1.33 |
| Cs8–H16 | 3.162 | 1 | 0.061 | 1.83 | 1.33 |
| Cs13–H23 | 3.163 | 1 | 0.050 | 1.90 | 1.27 |
| Cs16–H2 | 3.186 | 1 | 0.056 | 1.85 | 1.34 |
| Cs10–H7 | 3.187 | 1 | 0.067 | 1.85 | 1.34 |
| Cs9–H5 | 3.194 | 1 | 0.062 | 1.85 | 1.34 |
| Cs16–H25 | 3.196 | 1 | 0.059 | 1.85 | 1.34 |
| Cs11–H5 | 3.200 | 1 | 0.065 | 1.86 | 1.34 |
| Cs14–H18 | 3.200 | 1 | 0.065 | 1.86 | 1.34 |
| Cs4–H5 | 3.202 | 1 | 0.063 | 1.86 | 1.34 |
| Cs6–H23 | 3.224 | 1 | 0.050 | 1.90 | 1.32 |
| Cs12–H10 | 3.229 | 1 | 0.052 | 1.87 | 1.36 |
| Cs14–H5 | 3.235 | 1 | 0.060 | 1.84 | 1.39 |
| Cs12–H25 | 3.239 | 1 | 0.054 | 1.88 | 1.36 |
| Cs9–H15 | 3.241 | 1 | 0.047 | 1.91 | 1.33 |
| Cs12–H3 | 3.251 | 1 | 0.058 | 1.89 | 1.37 |
| Cs8–H10 | 3.268 | 1 | 0.053 | 1.86 | 1.41 |
| Cs1–H27 | 3.284 | 1 | 0.058 | 1.87 | 1.41 |
| Cs15–H23 | 3.285 | 1 | 0.051 | 1.91 | 1.38 |
| Cs6–H22 | 3.296 | 1 | 0.056 | 1.88 | 1.42 |
| Cs10–H16 | 3.306 | 1 | 0.051 | 1.88 | 1.42 |
| Cs16–H9 | 3.313 | 1 | 0.057 | 1.89 | 1.42 |
| Cs4–H9 | 3.323 | 1 | 0.052 | 1.89 | 1.43 |
| Cs8–H8 | 3.346 | 1 | 0.033 | 2.01 | 1.34 |
| Cs15–H4 | 3.349 | 1 | 0.047 | 1.91 | 1.44 |
| Cs10–H3 | 3.360 | 1 | 0.051 | 1.92 | 1.44 |
| Cs9–H3 | 3.362 | 1 | 0.052 | 1.92 | 1.45 |
| Cs1–H8 | 3.365 | 1 | 0.043 | 1.92 | 1.45 |
| Cs2–H22 | 3.377 | 1 | 0.050 | 1.92 | 1.45 |
| Cs2–H3 | 3.476 | 1 | 0.043 | 1.98 | 1.49 |
| Cs16–H3 | 3.562 | 1 | 0.037 | 1.99 | 1.57 |
| Cs8–H3 | 3.619 | 1 | 0.034 | 2.03 | 1.59 |
| Cs15–Ga | 3.591 | 1 | 0.057 | 1.90 | 1.69 |
| Cs1–Ga | 3.707 | 1 | 0.046 | 1.93 | 1.78 |
| Cs2–Cs9 | 3.741 | 1 | 0.054 | 1.87 | 1.87 |
| Cs2–Cs8 | 3.767 | 1 | 0.056 | 1.88 | 1.88 |
| Cs14–Cs9 | 3.831 | 1 | 0.044 | 1.92 | 1.92 |
| Cs15–Cs9 | 3.850 | 1 | 0.043 | 1.93 | 1.93 |
| Cs7–Cs9 | 3.853 | 1 | 0.043 | 1.93 | 1.93 |
| Cs10–Cs9 | 3.854 | 1 | 0.043 | 1.93 | 1.93 |
| Cs14–Cs6 | 3.878 | 1 | 0.041 | 1.94 | 1.94 |
| Cs12–Cs2 | 3.883 | 1 | 0.041 | 1.94 | 1.94 |
| Cs7–Cs8 | 3.895 | 1 | 0.039 | 1.95 | 1.95 |
| Cs15–Cs8 | 3.936 | 1 | 0.036 | 1.97 | 1.97 |
| Cs11–Cs3 | 3.964 | 1 | 0.034 | 1.98 | 1.98 |
| Cs5–Cs6 | 3.965 | 1 | 0.034 | 1.98 | 1.98 |
| Cs16–Cs3 | 3.966 | 1 | 0.033 | 1.98 | 1.98 |
| Cs11–Cs14 | 3.978 | 1 | 0.033 | 1.99 | 1.99 |
| Cs2–Cs3 | 3.994 | 1 | 0.032 | 2.00 | 2.00 |
| Cs12–Cs16 | 4.010 | 1 | 0.031 | 2.00 | 2.00 |
| Cs16–Cs7 | 4.043 | 1 | 0.030 | 2.02 | 2.02 |
| Cs13–Cs3 | 4.071 | 1 | 0.029 | 2.04 | 2.04 |
| Cs1–Cs7 | 4.072 | 1 | 0.029 | 2.04 | 2.04 |
| Cs10–Cs16 | 4.082 | 1 | 0.029 | 2.04 | 2.04 |
| Cs1–Cs2 | 4.090 | 1 | 0.028 | 2.04 | 2.04 |
| Cs10–Cs3 | 4.100 | 1 | 0.027 | 2.05 | 2.05 |
| Cs13–Cs5 | 4.121 | 1 | 0.026 | 2.06 | 2.06 |
| Cs15–Cs16 | 4.127 | 1 | 0.026 | 2.06 | 2.06 |
| Cs1–Cs10 | 4.142 | 1 | 0.026 | 2.07 | 2.07 |
| Cs1–Cs11 | 4.148 | 1 | 0.025 | 2.07 | 2.07 |
| Cs12–Cs6 | 4.157 | 1 | 0.024 | 2.08 | 2.08 |
| Cs14–Cs7 | 4.172 | 1 | 0.024 | 2.09 | 2.09 |
| Cs3–Cs5 | 4.180 | 1 | 0.024 | 2.09 | 2.09 |
| Cs12–Cs8 | 4.197 | 1 | 0.023 | 2.10 | 2.10 |
| Cs15–Cs6 | 4.210 | 1 | 0.023 | 2.10 | 2.10 |
| Cs3–Cs4 | 4.215 | 1 | 0.022 | 2.11 | 2.11 |
| Cs10–Cs12 | 4.229 | 1 | 0.022 | 2.11 | 2.11 |
| Cs16–Cs5 | 4.269 | 1 | 0.021 | 2.13 | 2.13 |
| Cs13–Cs16 | 4.463 | 1 | 0.016 | 2.23 | 2.23 |
| Cs11–Cs13 | 4.535 | 1 | 0.012 | 2.27 | 2.27 |

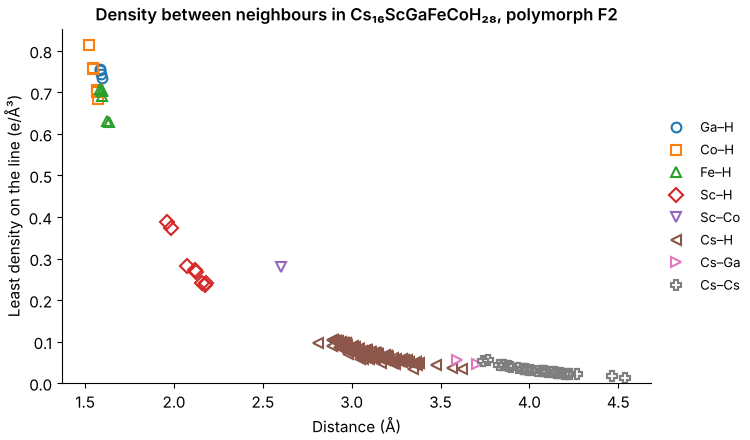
Ordering F2-2 (P1). The least electron density on the straight line between each pair of neighbours, against their distance.

This is the density in e/Å³ along the densest contact of each pair of elements, against the share of the way from the first atom to the second.

| Share | Ga–H, 1.59 Å | Co–H, 1.52 Å | Fe–H, 1.58 Å | Sc–H, 1.96 Å | Sc–Co, 2.60 Å | Cs–H, 2.90 Å | Cs–Ga, 3.59 Å | Cs–Cs, 3.77 Å |
| --- | --- | --- | --- | --- | --- | --- | --- | --- |
| 0.15 | 66 | 36 | 30.4 | 12.6 | 7.57 | 20.2 | 7.71 | 6.11 |
| 0.20 | 39.4 | 24.4 | 20.4 | 7.61 | 4.84 | 5.42 | 2.22 | 1.91 |
| 0.25 | 19.6 | 16.1 | 13.6 | 5.58 | 2.47 | 2.15 | 1.14 | 1.01 |
| 0.30 | 9.22 | 9.28 | 7.91 | 3.55 | 1.15 | 1.23 | 0.625 | 0.536 |
| 0.35 | 4.41 | 5.11 | 4.36 | 2.08 | 0.563 | 0.752 | 0.322 | 0.268 |
| 0.40 | 2.29 | 2.86 | 2.43 | 1.2 | 0.342 | 0.444 | 0.163 | 0.133 |
| 0.45 | 1.36 | 1.73 | 1.46 | 0.718 | 0.281 | 0.26 | 0.0879 | 0.0729 |
| 0.50 | 0.964 | 1.17 | 0.991 | 0.49 | 0.291 | 0.16 | 0.0596 | 0.0559 |
| 0.55 | 0.803 | 0.919 | 0.782 | 0.403 | 0.341 | 0.115 | 0.0587 | 0.0719 |
| 0.60 | 0.756 | 0.823 | 0.712 | 0.391 | 0.445 | 0.105 | 0.0793 | 0.131 |
| 0.65 | 0.777 | 0.821 | 0.723 | 0.426 | 0.674 | 0.121 | 0.126 | 0.264 |
| 0.70 | 0.852 | 0.885 | 0.795 | 0.5 | 1.25 | 0.163 | 0.218 | 0.527 |
| 0.75 | 0.975 | 1 | 0.921 | 0.621 | 2.82 | 0.235 | 0.443 | 0.998 |
| 0.80 | 1.15 | 1.18 | 1.1 | 0.803 | 7.37 | 0.355 | 1.21 | 1.9 |
| 0.85 | 1.38 | 1.42 | 1.34 | 1.06 | 19.1 | 0.566 | 5.13 | 6.1 |

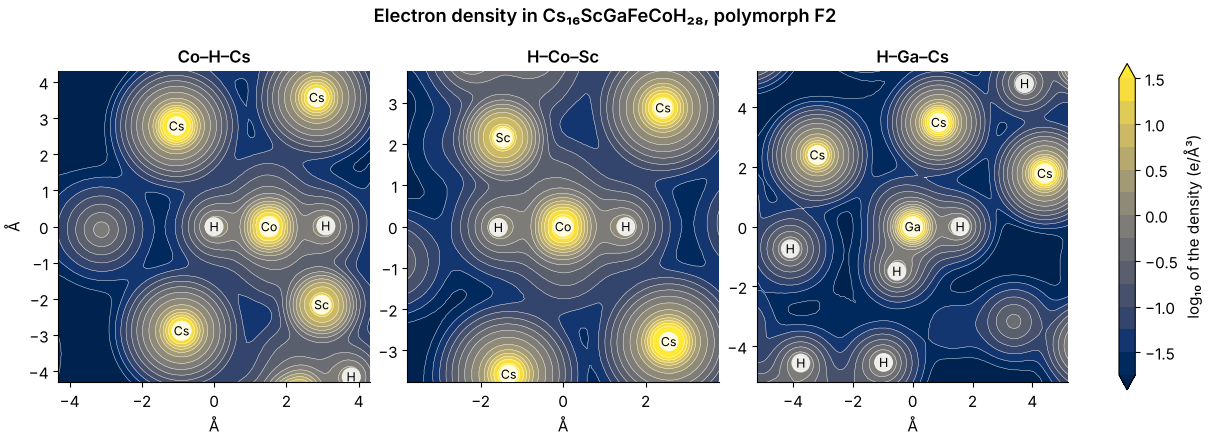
Ordering F2-2 (P1). The density of all electrons in planes through Co–H–Cs, H–Co–Sc and H–Ga–Cs, with contours a quarter of a decade apart. Atoms within 0.35 Å of a plane are labelled.

The electron localisation function, ELF, is near 1 where electrons pair, 0.5 in a uniform gas, and near 0 between closed shells. It was found from the smooth valence orbitals, as the mean of the two spins', on a grid of 60×70×72 points, so it is only qualitative near a nucleus, and means nothing inside the cores. These are its values along the same lines.

| Share | Ga–H | Co–H | Fe–H | Sc–H | Sc–Co | Cs–H | Cs–Ga | Cs–Cs |
| --- | --- | --- | --- | --- | --- | --- | --- | --- |
| 0.25 | 0.02 | 0.58 | 0.60 | 0.86 | 0.79 | 0.88 | 0.90 | 0.91 |
| 0.30 | 0.06 | 0.49 | 0.52 | 0.85 | 0.57 | 0.90 | 0.88 | 0.88 |
| 0.35 | 0.12 | 0.37 | 0.40 | 0.79 | 0.26 | 0.87 | 0.78 | 0.78 |
| 0.40 | 0.18 | 0.26 | 0.27 | 0.62 | 0.11 | 0.78 | 0.51 | 0.48 |
| 0.45 | 0.23 | 0.17 | 0.17 | 0.40 | 0.12 | 0.57 | 0.14 | 0.09 |
| 0.50 | 0.26 | 0.14 | 0.13 | 0.26 | 0.20 | 0.26 | 0.04 | 0.03 |
| 0.55 | 0.34 | 0.18 | 0.18 | 0.28 | 0.27 | 0.11 | 0.04 | 0.08 |
| 0.60 | 0.51 | 0.32 | 0.33 | 0.48 | 0.27 | 0.14 | 0.11 | 0.44 |
| 0.65 | 0.74 | 0.56 | 0.57 | 0.75 | 0.27 | 0.39 | 0.20 | 0.76 |
| 0.70 | 0.92 | 0.80 | 0.81 | 0.94 | 0.33 | 0.81 | 0.21 | 0.86 |
| 0.75 | 0.99 | 0.94 | 0.96 | 1.00 | 0.45 | 0.98 | 0.19 | 0.90 |

| Pair | Mean ELF where the density is least |
| --- | --- |
| Ga–H | 0.56 |
| Co–H | 0.37 |
| Fe–H | 0.39 |
| Sc–H | 0.23 |
| Sc–Co | 0.14 |
| Cs–H | 0.07 |
| Cs–Ga | 0.03 |
| Cs–Cs | 0.01 |

Its maxima above 0.6 that lie over 0.45 Å from every nucleus mark bonding pairs, lone pairs, or the closed outer shell of an anion or a cation. One this close to a heavy atom can lie inside its core. In a void with almost no density the function is unreliable. Those over 0.5 Å beyond the nearest atom's covalent radius aren't listed. This is the highest beside each site.

| Nearest site | ELF | Fractional position | Distance (Å) | Next nearest | Its distance (Å) |
| --- | --- | --- | --- | --- | --- |
| H3 | 1.00 | 0.533 0.986 0.250 | 0.64 | Cs14 | 2.75 |
| Cs3 | 0.92 | 0.233 0.786 0.875 | 0.92 | H5 | 2.76 |
| Cs13 | 0.92 | 0.767 0.957 0.625 | 0.90 | H13 | 2.68 |
| Cs6 | 0.92 | 0.750 0.486 0.611 | 0.88 | H27 | 2.79 |
| Cs4 | 0.92 | 0.217 0.100 0.639 | 0.89 | H28 | 2.71 |
| Cs15 | 0.92 | 0.967 0.400 0.292 | 0.92 | H2 | 2.40 |
| Cs12 | 0.91 | 0.517 0.171 0.847 | 0.89 | H21 | 2.59 |
| Cs10 | 0.91 | 0.300 0.914 0.125 | 0.90 | H21 | 2.48 |
| Cs11 | 0.91 | 0.300 0.586 0.611 | 0.92 | H18 | 2.57 |
| Cs5 | 0.91 | 0.533 0.686 0.833 | 0.93 | H22 | 2.87 |
| Cs2 | 0.91 | 0.283 0.257 0.125 | 0.94 | H21 | 2.46 |
| Cs8 | 0.91 | 0.733 0.271 0.194 | 0.88 | H26 | 2.53 |
| Cs1 | 0.91 | 0.217 0.471 0.292 | 0.87 | H28 | 2.38 |
| Cs7 | 0.91 | 0.933 0.800 0.417 | 0.90 | H14 | 2.37 |
| Cs9 | 0.91 | 0.267 0.986 0.361 | 0.86 | H5 | 2.69 |
| Cs14 | 0.91 | 0.533 0.829 0.458 | 0.91 | H14 | 2.74 |
| Cs16 | 0.91 | 0.800 0.786 0.139 | 0.89 | H12 | 2.40 |
| Sc | 0.89 | 0.017 0.257 0.917 | 0.58 | H11 | 1.66 |
| Fe | 0.70 | 0.967 0.471 0.944 | 0.45 | H24 | 1.34 |

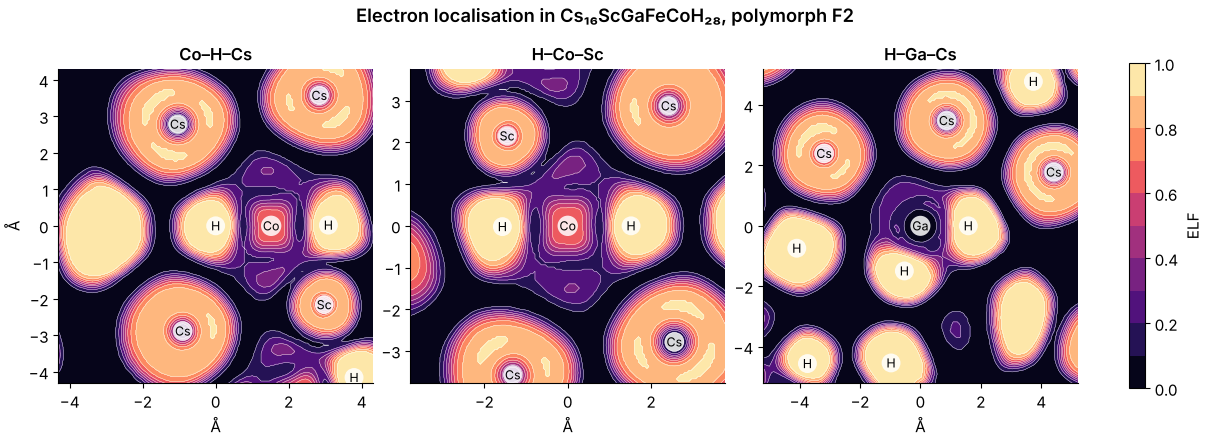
Ordering F2-2 (P1). The electron localisation function of the valence electrons in planes through Co–H–Cs, H–Co–Sc and H–Ga–Cs. Atoms within 0.35 Å of a plane are labelled, and values inside their cores mean nothing. Any specks or ragged edges where the density is low are numerical noise.

VASP averages an electron's electrostatic energy in the smooth density over a small sphere round each nucleus. Between atoms of one element, a lower energy tends to bind the core electrons more tightly. It isn't a core level, which also feels exchange and correlation, and the true shape of the atom's own shells inside its sphere. So calculated core levels can split by more or less. These are VASP's values in eV, with the atoms in order of atomic number.

```
 average (electrostatic) potential at core
       1 -32.7275       2 -32.6660       3 -30.8565       4 -33.9894       5 -30.8612
       6 -32.9248       7 -30.8803       8 -33.8845       9 -30.8956      10 -33.1444
      11 -33.1992      12 -32.7247      13 -30.7034      14 -30.6638      15 -33.2075
      16 -33.1574      17 -34.0606      18 -30.8255      19 -31.7884      20 -33.2455
      21 -31.8289      22 -30.8499      23 -34.1029      24 -32.6648      25 -32.6157
      26 -32.6830      27 -30.8424      28 -30.7662      29-105.7691      30 -93.3061
      31 -93.3385      32-119.1444      33 -77.1907      34 -77.1358      35 -77.2776
      36 -77.1253      37 -76.7303      38 -77.1525      39 -76.7352      40 -77.2146
      41 -76.9480      42 -76.9765      43 -77.0117      44 -76.9666      45 -77.1828
      46 -77.2573      47 -76.8636      48 -77.3124
```

| Site | Energy at the core (eV) | Below the element's mean (eV) | Madelung potential of the Bader charges (V) | Of the nominal charges (V) |
| --- | --- | --- | --- | --- |
| Cs1 | -77.191 | +0.12 | -5.82 | -8.02 |
| Cs2 | -77.136 | +0.07 | -5.75 | -7.86 |
| Cs3 | -77.278 | +0.21 | -5.79 | -8.24 |
| Cs4 | -77.125 | +0.06 | -6.13 | -8.13 |
| Cs5 | -76.730 | -0.34 | -6.23 | -8.53 |
| Cs6 | -77.153 | +0.08 | -5.94 | -7.78 |
| Cs7 | -76.735 | -0.33 | -6.36 | -9.06 |
| Cs8 | -77.215 | +0.15 | -5.94 | -7.66 |
| Cs9 | -76.948 | -0.12 | -6.08 | -8.52 |
| Cs10 | -76.977 | -0.09 | -5.96 | -8.14 |
| Cs11 | -77.012 | -0.06 | -6.14 | -8.30 |
| Cs12 | -76.967 | -0.10 | -6.22 | -8.41 |
| Cs13 | -77.183 | +0.12 | -6.06 | -8.62 |
| Cs14 | -77.257 | +0.19 | -5.79 | -8.24 |
| Cs15 | -76.864 | -0.20 | -6.19 | -8.33 |
| Cs16 | -77.312 | +0.24 | -5.97 | -8.59 |
| Sc | -105.769 | 0.00 | -18.30 | -26.43 |
| Ga | -119.144 | 0.00 | -11.94 | -31.31 |
| Fe | -93.306 | 0.00 | -13.11 | -35.86 |
| Co | -93.338 | 0.00 | -10.93 | -37.43 |
| H1 | -32.727 | +0.49 | +1.98 | +12.69 |
| H2 | -32.666 | +0.42 | +3.35 | +12.57 |
| H3 | -30.857 | -1.38 | +5.64 | +6.66 |
| H4 | -33.989 | +1.75 | +5.67 | +15.32 |
| H5 | -30.861 | -1.38 | +5.96 | +7.17 |
| H6 | -32.925 | +0.68 | +3.75 | +15.89 |
| H7 | -30.880 | -1.36 | +6.21 | +7.67 |
| H8 | -33.885 | +1.64 | +5.29 | +14.95 |
| H9 | -30.896 | -1.35 | +6.19 | +7.62 |
| H10 | -33.144 | +0.90 | +3.94 | +16.38 |
| H11 | -33.199 | +0.96 | +5.61 | +16.73 |
| H12 | -32.725 | +0.48 | +1.61 | +12.70 |
| H13 | -30.703 | -1.54 | +5.92 | +7.56 |
| H14 | -30.664 | -1.58 | +5.82 | +7.15 |
| H15 | -33.208 | +0.97 | +5.10 | +15.84 |
| H16 | -33.157 | +0.92 | +4.05 | +16.25 |
| H17 | -34.061 | +1.82 | +5.67 | +15.51 |
| H18 | -30.826 | -1.42 | +6.34 | +7.92 |
| H19 | -31.788 | -0.45 | +7.28 | +11.61 |
| H20 | -33.245 | +1.00 | +4.93 | +15.90 |
| H21 | -31.829 | -0.41 | +7.29 | +11.79 |
| H22 | -30.850 | -1.39 | +5.85 | +7.51 |
| H23 | -34.103 | +1.86 | +6.03 | +15.66 |
| H24 | -32.665 | +0.42 | +3.23 | +12.49 |
| H25 | -32.616 | +0.37 | +1.68 | +12.24 |
| H26 | -32.683 | +0.44 | +3.63 | +13.09 |
| H27 | -30.842 | -1.40 | +6.11 | +7.37 |
| H28 | -30.766 | -1.48 | +6.04 | +7.48 |

The Madelung potentials are Ewald sums over point charges at the other nuclei. A higher one binds electrons more tightly, but it leaves out the atom's own charge and the shapes of its neighbours, so it need not follow small shifts. Their energy, E = ½ Σ qV, is -2.27 eV per atom with the Bader charges and -8.93 with the nominal ones.

### Means over the orderings

The weights are scaled to add to one: 0.643 and 0.357. The spread is the weighted standard deviation.

| Element | Bader charge (e) | Spread between orderings (e) | Volume (Å³) |
| --- | --- | --- | --- |
| Cs | +0.772 | 0.000 | 40.62 |
| Sc | +1.828 | 0.001 | 10.79 |
| Ga | +0.968 | 0.000 | 17.62 |
| Fe | +0.684 | 0.005 | 12.07 |
| Co | +0.385 | 0.002 | 12.10 |
| H | -0.579 | 0.000 | 15.08 |

| Pair | Distance (Å) | Least density (e/Å³) | Orderings that have it |
| --- | --- | --- | --- |
| Ga–H | 1.589 | 0.747 | F2-1 (P1) and F2-2 (P1) |
| Co–H | 1.550 | 0.739 | F2-1 (P1) and F2-2 (P1) |
| Fe–H | 1.603 | 0.678 | F2-1 (P1) and F2-2 (P1) |
| Sc–H | 2.099 | 0.287 | F2-1 (P1) and F2-2 (P1) |
| Cs–H | 3.110 | 0.071 | F2-1 (P1) and F2-2 (P1) |
| Cs–Ga | 3.652 | 0.051 | F2-1 (P1) and F2-2 (P1) |
| Cs–Cs | 4.059 | 0.031 | F2-1 (P1) and F2-2 (P1) |
| Sc–Co | 2.603 | 0.279 | F2-2 (P1) |

## Elastic constants of Cs16ScGaFeCoH28, polymorph F2

The elastic tensor says how hard the crystal is to deform in each way, and so whether it is mechanically stable, how stiff a polycrystal or a film of it would be, and how fast sound travels in it. It is found here by straining the cell a little, relaxing the atoms and reading the stress.

This polymorph has several orderings, and the values are for one of them: F2-1, 48 atoms in P1, standing for 64% of the weight at 300 K.

### The set-up

The calculations are in VASP, with the projector augmented-wave method, plane waves up to 600 eV and r²SCAN+rVV10 with a Hubbard U of 1.5 eV on Fe's d shell (fitted to HSE06's moment). The cell has 48 atoms, and its k-mesh is 2×2×2, centred on Γ. There is no spin–orbit coupling. Every distorted cell keeps that mesh and the same Fourier grids, of which the finer is 200×240×240, so that the errors of the grids cancel between cells. VASP calculates one fixed geometry at a time, which is called a point, and a quasi-Newton optimiser outside it moves the atoms between points, with a first guess at the curvatures that it corrects as it goes. The U comes from a separate calculation on this compound, and is held fixed as the cell is strained. No error bar here covers its uncertainty. The spins are in the lowest collinear order that was found for this structure. The cell's moment is 1.00 μB, and the moments within the atoms' spheres are 0.90 μB on Fe.

The U and these settings move the minimum a little, so the cell was relaxed again, from where an earlier relaxation had ended, and then the atoms alone. The points' volumes were 1127.02, 1104.62, 1115.13, 1116.01, 1116.06, 1115.18, 1113.09, 1110.07, 1109.65, 1110.10, 1110.10, 1110.10, 1110.10, 1110.10, 1110.10, 1110.10, 1110.10, 1110.10, 1110.10 and 1110.10 Å³. The second is a deliberate change, which tests the stress against the energy. A soft crystal's stress depends strongly on where its atoms sit, so the limit on forces is 3 meV/Å, or 6 after eight points. VASP's input for the last of these points was:

```
ENCUT = 600
PREC = Normal
LASPH = True
GGA_COMPAT = False
LMAXMIX = 6
LREAL = False
ISIF = 2
ALGO = Normal
EDIFF = 2.4e-06
NELM = 100
NELMIN = 14
NBANDS = 159
ISMEAR = 0
SIGMA = 0.03
NGXF = 200
NGYF = 240
NGZF = 240
NGX = 64
NGY = 72
NGZ = 80
AMIX = 0.2
AMIX_MAG = 0.6
BMIX_MAG = 0.3
AMIN = 0.03
ISPIN = 2
MAGMOM = 0.0 0.0 0.0 0.0 0.0 0.0 0.0 0.0 0.0 0.0 0.0 0.0 0.0 0.0 0.0 0.0 0.0 0.0 0.0 0.0 0.0 0.0 0.0 0.0 0.0 0.0 0.0 0.0 0.0 1.114 0.0 0.0 0.0 0.0 0.0 0.0 0.0 0.0 0.0 0.0 0.0 0.0 0.0 0.0 0.0 0.0 0.0 0.0
LDAU = True
LDAUTYPE = 2
LDAUL = -1 -1 2 -1 -1 -1
LDAUU = 0.0 0.0 1.5 0.0 0.0 0.0
LDAUJ = 0 0 0 0 0 0
METAGGA = R2SCAN
LUSE_VDW = True
IVDW_NL = 2
BPARAM = 11.95
CPARAM = 0.0093
```

At the first point the electrons settled in these cycles, whose columns are the step, the energy in eV, its change, the change of the band energy, the number of evaluations, and the residuals of the orbitals and of the density:

```
DAV:   1     0.259455887893E+04    0.25946E+04   -0.92492E+04  7005   0.151E+03
DAV:   2    -0.148814441074E+03   -0.27434E+04   -0.25808E+04  9525   0.618E+02
DAV:   3    -0.635592472870E+03   -0.48678E+03   -0.48179E+03 10380   0.249E+02
DAV:   4    -0.665891012291E+03   -0.30299E+02   -0.30162E+02  8970   0.632E+01
DAV:   5    -0.667670265955E+03   -0.17793E+01   -0.17723E+01  9585   0.202E+01
DAV:   6    -0.667794525019E+03   -0.12426E+00   -0.12389E+00  7485   0.461E+00    0.456E+01
DAV:   7    -0.595503069067E+03    0.72291E+02   -0.10919E+02  9300   0.109E+02    0.285E+01
DAV:   8    -0.589382291193E+03    0.61208E+01   -0.20460E+01 10020   0.607E+01    0.240E+01
DAV:   9    -0.581538767122E+03    0.78435E+01   -0.32924E+01  8790   0.317E+01    0.153E+01
DAV:  10    -0.581510609987E+03    0.28157E-01   -0.11346E+01  9495   0.206E+01    0.109E+01
DAV:  11    -0.581446564197E+03    0.64046E-01   -0.81582E-01  9510   0.606E+00    0.836E+00
DAV:  12    -0.581514737550E+03   -0.68173E-01   -0.70906E-01  9375   0.659E+00    0.295E+00
DAV:  13    -0.581516664337E+03   -0.19268E-02   -0.19863E-01  9135   0.335E+00    0.134E+00
DAV:  14    -0.581504841088E+03    0.11823E-01   -0.55023E-02  9720   0.147E+00    0.954E-01
DAV:  15    -0.581504824592E+03    0.16496E-04   -0.82910E-03  8385   0.466E-01    0.879E-01
DAV:  16    -0.581506165090E+03   -0.13405E-02   -0.43049E-03  8685   0.538E-01    0.500E-01
DAV:  17    -0.581505214789E+03    0.95030E-03   -0.64555E-03  8970   0.878E-01    0.183E-01
DAV:  18    -0.581505266468E+03   -0.51680E-04   -0.24324E-03  8865   0.330E-01    0.134E-01
DAV:  19    -0.581505319161E+03   -0.52693E-04   -0.45054E-04 10095   0.166E-01    0.912E-02
DAV:  20    -0.581505418609E+03   -0.99447E-04   -0.11805E-03  8250   0.171E-01    0.515E-02
DAV:  21    -0.581505521065E+03   -0.10246E-03   -0.55456E-04  9240   0.101E-01    0.460E-02
DAV:  22    -0.581505572809E+03   -0.51744E-04   -0.18971E-04  9645   0.687E-02    0.421E-02
DAV:  23    -0.581505651707E+03   -0.78897E-04   -0.36277E-04  7560   0.812E-02    0.374E-02
DAV:  24    -0.581505760702E+03   -0.10900E-03   -0.84316E-04  8160   0.118E-01    0.347E-02
DAV:  25    -0.581505857674E+03   -0.96971E-04   -0.67269E-04  7830   0.105E-01    0.319E-02
DAV:  26    -0.581505994801E+03   -0.13713E-03   -0.24891E-03  7995   0.194E-01    0.286E-02
DAV:  27    -0.581506113275E+03   -0.11847E-03   -0.90007E-03  8520   0.367E-01    0.264E-02
DAV:  28    -0.581506258322E+03   -0.14505E-03   -0.27288E-03  8535   0.199E-01    0.222E-02
DAV:  29    -0.581506333783E+03   -0.75461E-04   -0.13444E-04  7440   0.471E-02    0.218E-02
DAV:  30    -0.581506343845E+03   -0.10062E-04   -0.20478E-05  6570   0.200E-02    0.204E-02
DAV:  31    -0.581506349875E+03   -0.60296E-05   -0.17924E-05  5955   0.227E-02    0.146E-02
DAV:  32    -0.581506352582E+03   -0.27071E-05   -0.29655E-05  6810   0.312E-02    0.147E-02
DAV:  33    -0.581506359290E+03   -0.67074E-05   -0.22231E-03  7365   0.179E-01    0.193E-02
DAV:  34    -0.581506387921E+03   -0.28631E-04   -0.59344E-05  6945   0.327E-02    0.120E-02
DAV:  35    -0.581506391383E+03   -0.34619E-05   -0.11334E-05  6045   0.169E-02    0.105E-02
DAV:  36    -0.581506393697E+03   -0.23143E-05   -0.16822E-04  6735   0.525E-02    0.940E-03
DAV:  37    -0.581506394674E+03   -0.97708E-06   -0.19592E-04  6945   0.558E-02    0.605E-03
DAV:  38    -0.581506396165E+03   -0.14907E-05   -0.96370E-05  6885   0.415E-02    0.293E-03
DAV:  39    -0.581506398856E+03   -0.26912E-05   -0.17954E-05  5745   0.207E-02    0.229E-03
DAV:  40    -0.581506398913E+03   -0.57422E-07   -0.15508E-06  4065   0.986E-03
```

For each point the next listing has VASP's last cycle, its energy in eV and its stress, and then the largest force. The stress is in kbar, in the order xx, yy, zz, xy, yz, zx, and is positive in compression. Below, stresses are multiplied by −0.1, to be in GPa and positive in tension, and are put in the order xx, yy, zz, yz, xz, xy.

```
point 1
DAV:  40    -0.581506398913E+03   -0.57422E-07   -0.15508E-06  4065   0.986E-03
   1 F= -.58150640E+03 E0= -.58150640E+03  d E =-.288604E-63  mag=     1.0000
  in kB      -2.90882    -3.04697    -2.83359     0.08384    -0.08960    -0.05953
  largest force 134.3 meV/Å
point 2
DAV:  14    -0.581500461939E+03    0.10420E-05   -0.16792E-06  4770   0.140E-02
   1 F= -.58150046E+03 E0= -.58150046E+03  d E =-.103795E-10  mag=     1.0000
  in kB      -0.59185    -0.80716    -0.59923     0.04753    -0.19455    -0.01428
  largest force 128.8 meV/Å
point 3
DAV:  12    -0.581514939576E+03    0.17277E-05   -0.30189E-06  6165   0.113E-02
   1 F= -.58151494E+03 E0= -.58151494E+03  d E =-.431287E-82  mag=     1.0000
  in kB      -2.03504    -2.05005    -1.95937     0.16613     0.10913    -0.10106
  largest force 127.2 meV/Å
point 4
DAV:  16    -0.581515714391E+03   -0.18862E-05   -0.68070E-06  4515   0.158E-02
   1 F= -.58151571E+03 E0= -.58151571E+03  d E =-.574077E-83  mag=     1.0000
  in kB      -2.73550    -2.61904    -2.66609    -0.13866     0.01475     0.00410
  largest force 107.7 meV/Å
point 5
DAV:  11    -0.581520027907E+03    0.17517E-06   -0.54403E-06  4890   0.288E-02
   1 F= -.58152003E+03 E0= -.58152003E+03  d E =-.564982E-73  mag=     1.0000
  in kB      -2.69650    -2.73654    -2.60828     0.07412     0.00610     0.03298
  largest force 57.2 meV/Å
point 6
DAV:  16    -0.581522406980E+03   -0.19896E-05   -0.23424E-05  5370   0.239E-02
   1 F= -.58152241E+03 E0= -.58152241E+03  d E =-.142980E-71  mag=     1.0000
  in kB      -2.42452    -2.44276    -2.46308     0.07817     0.06842    -0.06752
  largest force 54.6 meV/Å
point 7
DAV:  11    -0.581525001790E+03   -0.22300E-05   -0.11824E-05  6915   0.267E-02
   1 F= -.58152500E+03 E0= -.58152500E+03  d E =-.251890E-77  mag=     1.0000
  in kB      -2.40511    -2.49478    -2.43701     0.00031     0.09408    -0.06507
  largest force 33.8 meV/Å
point 8
DAV:  18    -0.581527290136E+03   -0.17753E-05   -0.16048E-05  4500   0.231E-02
   1 F= -.58152729E+03 E0= -.58152729E+03  d E =-.826973E-13  mag=     1.0000
  in kB      -2.47686    -2.63492    -2.58628    -0.15136     0.02882     0.00432
  largest force 27.0 meV/Å
point 9
DAV:  13    -0.581527834557E+03   -0.14798E-05   -0.75295E-06  5445   0.206E-02
   1 F= -.58152783E+03 E0= -.58152783E+03  d E =-.639857E-14  mag=     1.0000
  in kB      -2.63872    -2.64882    -2.61406    -0.07415    -0.00056    -0.01034
  largest force 19.8 meV/Å
point 10
DAV:   9    -0.581528293012E+03   -0.43895E-06   -0.20294E-05  6510   0.393E-02
   1 F= -.58152829E+03 E0= -.58152829E+03  d E =-.987752E-14  mag=     1.0000
  in kB      -2.60855    -2.54434    -2.56081     0.01228    -0.02949    -0.01849
  largest force 17.0 meV/Å
point 11
DAV:   5    -0.581528299120E+03   -0.24471E-06   -0.25436E-06  3690   0.127E-02
   1 F= -.58152830E+03 E0= -.58152830E+03  d E =-.116347E-13  mag=     1.0000
  in kB      -2.64611    -2.57457    -2.57924     0.01668    -0.02158    -0.02608
  largest force 13.6 meV/Å
point 12
DAV:   7    -0.581528327314E+03   -0.17127E-05   -0.51937E-06  6030   0.313E-02
   1 F= -.58152833E+03 E0= -.58152833E+03  d E =-.225916E-14  mag=     1.0000
  in kB      -2.57892    -2.56074    -2.65864    -0.02892    -0.03936     0.01434
  largest force 24.3 meV/Å
point 13
DAV:   7    -0.581528561932E+03   -0.72157E-06   -0.10887E-05  6750   0.242E-02
   1 F= -.58152856E+03 E0= -.58152856E+03  d E =-.257269E-14  mag=     1.0000
  in kB      -2.64810    -2.64668    -2.72829    -0.02258    -0.02908     0.01013
  largest force 20.5 meV/Å
point 14
DAV:  10    -0.581528214078E+03   -0.73954E-06   -0.95069E-06  6795   0.227E-02
   1 F= -.58152821E+03 E0= -.58152821E+03  d E =-.116817E-13  mag=     1.0000
  in kB      -2.52074    -2.49778    -2.56633    -0.00445     0.03551    -0.03472
  largest force 31.4 meV/Å
point 15
DAV:  14    -0.581528646537E+03   -0.53351E-07   -0.77493E-07  3270   0.105E-02
   1 F= -.58152865E+03 E0= -.58152865E+03  d E =-.616747E-14  mag=     1.0000
  in kB      -2.54849    -2.52535    -2.59454    -0.00831    -0.00843     0.00684
  largest force 19.3 meV/Å
point 16
DAV:  14    -0.581528591440E+03   -0.15636E-07   -0.43847E-07  3330   0.951E-03
   1 F= -.58152859E+03 E0= -.58152859E+03  d E =-.113833E-13  mag=     1.0000
  in kB      -2.55173    -2.53051    -2.59434    -0.01558     0.01265    -0.00612
  largest force 9.4 meV/Å
point 17
DAV:  14    -0.581528659150E+03    0.73596E-08   -0.23823E-07  3210   0.556E-03
   1 F= -.58152866E+03 E0= -.58152866E+03  d E =-.480870E-14  mag=     1.0000
  in kB      -2.54328    -2.53115    -2.59566    -0.01789    -0.00302     0.00104
  largest force 4.7 meV/Å
point 18
DAV:  14    -0.581528662472E+03   -0.57862E-07   -0.72228E-07  3450   0.503E-03
   1 F= -.58152866E+03 E0= -.58152866E+03  d E =-.577963E-14  mag=     1.0000
  in kB      -2.55798    -2.53812    -2.62328    -0.00607    -0.01512     0.00732
  largest force 3.5 meV/Å
point 19
DAV:  14    -0.581528671125E+03    0.86111E-08   -0.17608E-07  3075   0.575E-03
   1 F= -.58152867E+03 E0= -.58152867E+03  d E =-.612952E-14  mag=     1.0000
  in kB      -2.56043    -2.53094    -2.59922    -0.01121    -0.00918    -0.00206
  largest force 1.3 meV/Å
point 20
DAV:  14    -0.581528671135E+03   -0.14952E-08   -0.40385E-08  2850   0.260E-03
   1 F= -.58152867E+03 E0= -.58152867E+03  d E =-.611099E-14  mag=     1.0000
  in kB      -2.56311    -2.53294    -2.60164    -0.01111    -0.00917    -0.00224
  largest force 1.3 meV/Å
```

The last point's cell, and its atoms' positions in Å and forces in eV/Å, follow. The atoms are in the order 28 H, 1 Sc, 1 Fe, 1 Co, 1 Ga and 16 Cs.

```
  volume of cell :     1110.10
      direct lattice vectors                 reciprocal lattice vectors
     9.791669165  0.108271169 -0.082110661     0.102490465 -0.037501349 -0.006181726
     3.942523633 10.779188050 -0.026369228    -0.001394238  0.093175139 -0.043401652
     2.446220961  4.947577326 10.542930247     0.000794731 -0.000059026  0.094693593

 POSITION                                       TOTAL-FORCE (eV/Angst)
 -----------------------------------------------------------------------------------
      4.09710      9.60837      0.60520         0.000228     -0.000140     -0.000284
      2.54397      5.65669      0.72151        -0.000042     -0.000048     -0.000060
      9.63310     11.58254      2.14230        -0.000053      0.000017      0.000048
      8.41474      7.34713      4.41539        -0.000121      0.000285     -0.000293
      7.10770     12.30403      6.49931         0.000183     -0.000093      0.000080
      3.79767      5.01742      9.56638        -0.000186     -0.000136      0.000051
      6.59061      6.38616      0.93867         0.000107     -0.000044     -0.000040
      7.39260      4.96635      4.46867        -0.000189     -0.000063     -0.000034
     11.32566     14.14938      8.87326        -0.000363     -0.000175     -0.000267
     11.87576      6.66503      9.50642         0.001145     -0.000368      0.000014
     12.82809      9.05460      9.42598         0.000015      0.000058      0.000070
      8.31403      0.50574      0.42033         0.000113      0.000267      0.000075
      9.75654      2.89803      3.93245        -0.000025      0.000072      0.000001
     12.08106     10.78393      6.21730         0.000149     -0.000073      0.000104
      1.59390      3.64536      0.94217         0.000028      0.000059     -0.000015
      0.77579      1.11628      0.86864         0.000034     -0.000008     -0.000049
      6.78978      6.66005      6.33092         0.000091     -0.000095     -0.000263
      6.15193      9.82333      3.90714         0.000045     -0.000178      0.000010
      4.36748      7.01626      7.93076         0.000400     -0.000113     -0.001185
      5.24109      9.01191      9.70394        -0.000242      0.000066      0.000075
      3.36362      1.62071      0.02141        -0.000032     -0.000068      0.000185
      8.72317      9.09524      8.16991        -0.000141      0.000295     -0.000266
      9.19508      5.67408      6.21455         0.000211      0.000160      0.000205
     13.88448     10.99012      9.29070         0.000016      0.000055      0.000153
     15.29052     15.13105      9.20100        -0.000032      0.000038      0.000253
     10.25010      5.63575      0.47102         0.000142      0.000053      0.000026
     11.73002      8.27907      3.75513        -0.000204      0.000075     -0.000038
      3.82358      4.58052      4.11324        -0.000133      0.000231      0.000067
      4.09179      7.16162      9.87016        -0.000910      0.000147      0.000282
     12.16503      5.25981     10.26789         0.000531      0.000149      0.000641
     13.84574      9.84596     10.32067        -0.000146     -0.000200      0.000128
      7.93744      6.16138      5.35856        -0.000265     -0.000817     -0.000005
      5.01616      7.17978      3.38497        -0.000112      0.000249      0.000418
      4.77058      3.89541      1.26317         0.000113     -0.000236     -0.000012
      6.92661     12.10618      9.45835         0.000046      0.000152      0.000578
      4.90401      4.18724      6.91617         0.000362     -0.000224      0.000445
     10.82276     11.19718      8.89417        -0.000125      0.000151      0.000247
     11.48442      7.81047      6.79632         0.000001     -0.000101      0.000349
     12.87036     10.92574      3.30412        -0.000417      0.000143     -0.000834
      8.40834      3.44548      1.39139        -0.000151     -0.000222     -0.000261
      2.64571      1.87608      3.45273         0.000095     -0.000072     -0.000392
      7.16182      9.63681      1.00523        -0.000247      0.000048     -0.000664
      5.64923      9.47511      6.88221        -0.000308      0.000468      0.000032
      8.46761      6.15622      9.23758         0.000018     -0.000179      0.000323
     13.63276     13.41916      6.80535         0.000037     -0.000060     -0.000137
      9.16432     10.25341      4.99265         0.000263      0.000327      0.000400
     10.86653      5.55476      3.33796         0.000363     -0.000203     -0.000315
     11.00401      8.64021      0.69815        -0.000292      0.000351      0.000152
 -----------------------------------------------------------------------------------
    total drift:                                0.003152     -0.005182      0.006902
```

This is the unstrained structure of polymorph F2. Reduced by its symmetry, with the conventional cell in Å and degrees and one atom of each site, it is:

```
P1; a 9.793, b 11.478, c 11.900, α 62.7, β 78.3, γ 69.3
Cs 0.224 0.515 0.324
Cs 0.335 0.301 0.123
Cs 0.197 0.708 0.900
Cs 0.303 0.083 0.659
Cs 0.634 0.642 0.850
Cs 0.842 0.417 0.652
Cs 0.889 0.857 0.322
Cs 0.724 0.249 0.138
Cs 0.179 0.021 0.329
Cs 0.366 0.844 0.100
Cs 0.181 0.576 0.656
Cs 0.580 0.161 0.881
Cs 0.852 0.936 0.654
Cs 0.524 0.726 0.479
Cs 0.885 0.358 0.324
Cs 0.799 0.759 0.074
Sc 0.090 0.233 0.937
Ga 0.549 0.330 0.513
Fe 0.986 0.027 0.982
Co 0.986 0.450 0.988
H 0.056 0.863 0.060
H 0.044 0.492 0.070
H 0.540 0.973 0.210
H 0.560 0.481 0.424
H 0.227 0.854 0.620
H 0.142 0.047 0.909
H 0.430 0.545 0.094
H 0.544 0.258 0.429
H 0.575 0.917 0.848
H 0.908 0.192 0.909
H 0.917 0.417 0.902
H 0.831 0.017 0.046
H 0.867 0.086 0.380
H 0.795 0.718 0.598
H 0.021 0.297 0.090
H 0.032 0.065 0.083
H 0.407 0.336 0.605
H 0.238 0.737 0.374
H 0.135 0.303 0.754
H 0.139 0.411 0.923
H 0.284 0.145 0.005
H 0.502 0.481 0.780
H 0.691 0.246 0.595
H 0.953 0.601 0.890
H 0.943 0.989 0.883
H 0.836 0.490 0.052
H 0.869 0.592 0.364
H 0.195 0.243 0.392
Cs has 6 to 9 H at 2.89–3.58 Å; Sc has 8 H at 1.95–2.19 Å; Ga has 4 H at 1.58–1.60 Å; Fe has 6 H at 1.58–1.64 Å; Co has 6 H at 1.53–1.58 Å.
```

Tensors and directions refer to the Cartesian frame of the conventional cell's vectors. In it the conventional cell's vectors, in Å, are:

```
a = 9.7917 0.1083 -0.0821
b = 3.9425 10.7792 -0.0264
c = 2.4462 4.9476 10.5429
```

### The strained cells

Hooke's law in Voigt's notation is σ = C ε, where the indices 1 to 6 stand for xx, yy, zz, yz, xz and xy, and a shear is the engineering strain, twice the tensor's entry. The symmetry of this cell leaves 21 independent constants. Each strain gives six stresses, and 6 strains fix them all. Each is taken with both signs, and half the difference of the two stresses is used, which cancels the stress at rest and the term of second order. In each run the first point has the atoms carried along by the strain, and the later ones relax them at a fixed cell. The last geometry is calculated again, from its own orbitals, since the stress settles later than the energy. The forces' change between such repeats is their noise, and can take them a little over the limit.

Strain 1 is ε₁ = 1%.

```
point 1
DAV:  35    -0.581515368300E+03   -0.68904E-06   -0.88941E-07  4860   0.839E-03
   1 F= -.58151537E+03 E0= -.58151537E+03  d E =-.765810E-20  mag=     1.0000
  in kB      -6.51382    -3.48505    -3.65997     0.09211    -0.09006     0.16154
  largest force 125.0 meV/Å
point 2
DAV:  11    -0.581521843728E+03   -0.60728E-06   -0.54205E-06  4245   0.253E-02
   1 F= -.58152184E+03 E0= -.58152184E+03  d E =-.123456E-14  mag=     1.0000
  in kB      -4.39615    -3.20121    -3.37999    -0.00975     0.10084     0.13674
  largest force 30.5 meV/Å
point 3
DAV:   7    -0.581521672073E+03   -0.14504E-05   -0.20647E-05  8700   0.309E-02
   1 F= -.58152167E+03 E0= -.58152167E+03  d E =-.132939E-12  mag=     1.0000
  in kB      -4.44924    -3.09188    -3.37248    -0.05183     0.15314     0.10750
  largest force 43.2 meV/Å
point 4
DAV:   7    -0.581522350347E+03   -0.80357E-06   -0.52434E-06  5700   0.212E-02
   1 F= -.58152235E+03 E0= -.58152235E+03  d E =-.185741E-11  mag=     1.0000
  in kB      -4.62812    -3.21923    -3.41869    -0.01551     0.12439     0.13233
  largest force 9.8 meV/Å
point 5
DAV:  14    -0.581522481919E+03   -0.77449E-07   -0.63941E-07  3285   0.111E-02
   1 F= -.58152248E+03 E0= -.58152248E+03  d E =-.223511E-85  mag=     1.0000
  in kB      -4.56801    -3.16285    -3.43499    -0.04373     0.12457     0.15316
  largest force 15.8 meV/Å
point 6
DAV:  14    -0.581522602902E+03   -0.90440E-08   -0.27697E-07  3240   0.662E-03
   1 F= -.58152260E+03 E0= -.58152260E+03  d E =-.182257E-84  mag=     1.0000
  in kB      -4.44752    -3.13915    -3.42847    -0.05811     0.12927     0.15014
  largest force 7.7 meV/Å
point 7
DAV:  14    -0.581522646854E+03   -0.12486E-07   -0.24715E-07  3270   0.697E-03
   1 F= -.58152265E+03 E0= -.58152265E+03  d E =-.114500E-83  mag=     1.0000
  in kB      -4.38611    -3.13047    -3.42241    -0.06273     0.13585     0.16731
  largest force 6.0 meV/Å
point 8
DAV:  14    -0.581522676927E+03   -0.90404E-08   -0.16259E-07  3255   0.527E-03
   1 F= -.58152268E+03 E0= -.58152268E+03  d E =-.515195E-84  mag=     1.0000
  in kB      -4.40724    -3.14400    -3.44024    -0.06079     0.12990     0.17791
  largest force 3.3 meV/Å
point 9
DAV:  14    -0.581522701462E+03   -0.24098E-07   -0.22936E-07  3330   0.679E-03
   1 F= -.58152270E+03 E0= -.58152270E+03  d E =-.835490E-84  mag=     1.0000
  in kB      -4.41430    -3.13037    -3.45157    -0.06513     0.12897     0.18662
  largest force 1.8 meV/Å
point 10
DAV:  14    -0.581522701611E+03   -0.15112E-07   -0.54841E-08  3180   0.259E-03
   1 F= -.58152270E+03 E0= -.58152270E+03  d E =-.836859E-84  mag=     1.0000
  in kB      -4.40895    -3.12544    -3.44720    -0.06535     0.12899     0.18638
  largest force 2.4 meV/Å
```

The last point's cell, positions and forces are:

```
  volume of cell :     1121.20
      direct lattice vectors                 reciprocal lattice vectors
     9.889585900  0.108271200 -0.082110700     0.101475708 -0.037501348 -0.006181726
     3.981948800 10.779188000 -0.026369200    -0.001380434  0.093175140 -0.043401652
     2.470683200  4.947577300 10.542930200     0.000786863 -0.000059026  0.094693594

 POSITION                                       TOTAL-FORCE (eV/Angst)
 -----------------------------------------------------------------------------------
      4.13199      9.61689      0.61228        -0.000436      0.000698      0.000567
      2.56670      5.64938      0.72180        -0.000395      0.000061     -0.000028
      9.70902     11.55573      2.11923         0.000106     -0.000092     -0.000111
      8.51002      7.33783      4.39563         0.000108      0.000081      0.000252
      7.17597     12.30646      6.49967        -0.000117     -0.000015     -0.000073
      3.81124      5.01778      9.56246        -0.001638      0.000522      0.000284
      6.62820      6.38932      0.92962        -0.000132      0.000129      0.000087
      7.48895      4.95393      4.46488         0.000087      0.000201     -0.000000
     11.44135     14.14764      8.87942         0.000068      0.000228     -0.000173
     11.99523      6.67320      9.51112         0.000828      0.000789      0.001208
     12.95214      9.06142      9.43518         0.000224     -0.000126      0.000337
      8.41018      0.52126      0.43601         0.000871     -0.000444     -0.000057
      9.87764      2.89355      3.93604         0.000303      0.000077     -0.000112
     12.13897     10.81607      6.21351        -0.000116      0.000014     -0.000279
      1.60640      3.64220      0.94290        -0.000101      0.000221     -0.000271
      0.78243      1.12312      0.86825        -0.000021     -0.000959     -0.000040
      6.88504      6.65680      6.31591         0.000716     -0.000245     -0.000435
      6.21061      9.81932      3.91197         0.000081     -0.000039      0.000078
      4.37995      7.02571      7.91764        -0.000181      0.000150     -0.000049
      5.26877      9.01095      9.70097        -0.001063      0.000172      0.000591
      3.38217      1.61417     -0.02474        -0.000432      0.000114     -0.000162
      8.80440      9.09478      8.18982        -0.000255      0.000068     -0.000063
      9.29242      5.67674      6.20656        -0.000336      0.000130     -0.000082
     14.01673     10.99319      9.29663        -0.000216     -0.000004      0.000088
     15.43428     15.14095      9.21639         0.000400     -0.000582      0.000315
     10.36483      5.64071      0.48584         0.000531     -0.000181     -0.000135
     11.87437      8.27195      3.76350         0.000154     -0.000104     -0.000075
      3.89356      4.55650      4.09245         0.000010      0.000233     -0.000061
      4.11781      7.16424      9.86360        -0.000735     -0.001172     -0.000310
     12.28220      5.26823     10.27501         0.001227      0.000644     -0.001925
     13.97879      9.84672     10.32534        -0.000724     -0.001395     -0.000404
      8.03465      6.15556      5.34484         0.001370      0.000220      0.000821
      5.07908      7.16616      3.39231         0.000089      0.000049      0.000307
      4.81691      3.88195      1.22540         0.000197      0.000002     -0.000447
      6.97529     12.12327      9.46276         0.000102      0.000354      0.000199
      4.96329      4.19297      6.91505        -0.000166      0.000243     -0.000174
     10.92795     11.19728      8.91943         0.000081     -0.000035      0.000237
     11.58929      7.83528      6.80646        -0.000135     -0.000079      0.000106
     13.01770     10.92104      3.31619         0.000048     -0.000063      0.000092
      8.49930      3.46159      1.40803         0.000482      0.000386      0.000616
      2.67294      1.87328      3.44268        -0.000435      0.000031     -0.000466
      7.21829      9.63492      0.99179        -0.000162      0.000178     -0.000118
      5.74848      9.45921      6.89540        -0.000094      0.000102     -0.000286
      8.57058      6.14118      9.24293        -0.000294     -0.000403     -0.000430
     13.75128     13.40682      6.81064         0.000206     -0.000079      0.000073
      9.25024     10.26208      4.98519         0.000161      0.000123      0.000085
     11.01649      5.54345      3.35361         0.000203      0.000004      0.000197
     11.11799      8.65035      0.71395        -0.000469     -0.000209      0.000226
 -----------------------------------------------------------------------------------
    total drift:                               -0.000136      0.000952      0.002440
```

Strain 1 reversed is ε₁ = −1%.

```
point 1
DAV:  36    -0.581513957294E+03   -0.49568E-06   -0.76325E-06  4935   0.175E-02
   1 F= -.58151396E+03 E0= -.58151396E+03  d E =-.809462E-21  mag=     1.0001
  in kB       1.64465    -1.52952    -1.47996    -0.15162     0.07678    -0.18446
  largest force 133.8 meV/Å
point 2
DAV:   8    -0.581520882758E+03   -0.36193E-06   -0.12619E-05  6855   0.376E-02
   1 F= -.58152088E+03 E0= -.58152088E+03  d E =-.715007E-20  mag=     1.0000
  in kB      -0.50230    -1.84037    -1.75220    -0.04800    -0.10766    -0.15308
  largest force 13.5 meV/Å
point 3
DAV:   7    -0.581521139500E+03   -0.54140E-06   -0.43576E-06  6120   0.266E-02
   1 F= -.58152114E+03 E0= -.58152114E+03  d E =-.377997E-19  mag=     1.0000
  in kB      -0.49166    -1.94970    -1.84533    -0.01005    -0.16024    -0.17181
  largest force 15.4 meV/Å
point 4
DAV:   7    -0.581521412997E+03   -0.15900E-05   -0.72407E-06  6735   0.269E-02
   1 F= -.58152141E+03 E0= -.58152141E+03  d E =-.732403E-19  mag=     1.0000
  in kB      -0.46067    -1.91938    -1.79450    -0.00514    -0.16222    -0.19381
  largest force 10.5 meV/Å
point 5
DAV:  14    -0.581521628741E+03   -0.65990E-06   -0.54286E-06  4935   0.173E-02
   1 F= -.58152163E+03 E0= -.58152163E+03  d E =-.583743E-19  mag=     1.0000
  in kB      -0.57113    -1.92403    -1.64950     0.01382    -0.16282    -0.32414
  largest force 25.0 meV/Å
point 6
DAV:  14    -0.581522002439E+03   -0.12228E-06   -0.17126E-06  3675   0.108E-02
   1 F= -.58152200E+03 E0= -.58152200E+03  d E =-.262011E-19  mag=     1.0000
  in kB      -0.62205    -1.94471    -1.66976     0.02418    -0.14422    -0.31790
  largest force 11.8 meV/Å
point 7
DAV:  14    -0.581521951327E+03   -0.48778E-07   -0.80642E-07  3330   0.119E-02
   1 F= -.58152195E+03 E0= -.58152195E+03  d E =-.211738E-19  mag=     1.0000
  in kB      -0.65244    -1.96835    -1.71952     0.02995    -0.11372    -0.30127
  largest force 15.9 meV/Å
point 8
DAV:  14    -0.581522045330E+03   -0.36336E-07   -0.55812E-07  3270   0.936E-03
   1 F= -.58152205E+03 E0= -.58152205E+03  d E =-.196876E-19  mag=     1.0000
  in kB      -0.69024    -1.98084    -1.72393     0.03791    -0.12157    -0.33308
  largest force 12.5 meV/Å
point 9
DAV:  14    -0.581522026830E+03   -0.48840E-07   -0.34011E-07  3315   0.890E-03
   1 F= -.58152203E+03 E0= -.58152203E+03  d E =-.339978E-19  mag=     1.0000
  in kB      -0.61382    -1.93891    -1.71697     0.02469    -0.14313    -0.30270
  largest force 8.3 meV/Å
point 10
DAV:  14    -0.581522045852E+03   -0.86642E-07   -0.29549E-07  3330   0.775E-03
   1 F= -.58152205E+03 E0= -.58152205E+03  d E =-.266404E-19  mag=     1.0000
  in kB      -0.63305    -1.95182    -1.70560     0.02730    -0.14574    -0.31901
  largest force 11.0 meV/Å
point 11
DAV:  14    -0.581522048457E+03   -0.48978E-07   -0.81946E-07  3285   0.812E-03
   1 F= -.58152205E+03 E0= -.58152205E+03  d E =-.152453E-19  mag=     1.0000
  in kB      -0.66692    -1.97081    -1.70748     0.03768    -0.12776    -0.32339
  largest force 5.6 meV/Å
point 12
DAV:  14    -0.581522048297E+03   -0.78144E-08   -0.70345E-08  3000   0.287E-03
   1 F= -.58152205E+03 E0= -.58152205E+03  d E =-.150528E-19  mag=     1.0000
  in kB      -0.66832    -1.96911    -1.70749     0.03682    -0.12869    -0.32387
  largest force 8.8 meV/Å
```

The last point's cell, positions and forces are:

```
  volume of cell :     1099.00
      direct lattice vectors                 reciprocal lattice vectors
     9.693752500  0.108271200 -0.082110700     0.103525722 -0.037501349 -0.006181726
     3.903098400 10.779188000 -0.026369200    -0.001408322  0.093175140 -0.043401652
     2.421758800  4.947577300 10.542930200     0.000802759 -0.000059026  0.094693594

 POSITION                                       TOTAL-FORCE (eV/Angst)
 -----------------------------------------------------------------------------------
      4.06872      9.59816      0.59994        -0.000250      0.000541      0.001118
      2.52313      5.66691      0.72433        -0.001368     -0.000213      0.000840
      9.55707     11.62056      2.16993        -0.000203      0.000076      0.000383
      8.28729      7.36057      4.42481         0.000159     -0.000356     -0.000174
      7.04615     12.29606      6.50501         0.000036     -0.000275     -0.000322
      3.79776      5.01630      9.57915         0.001485     -0.000674      0.001715
      6.55766      6.37679      0.95093        -0.000167      0.000464      0.000335
      7.27521      4.97848      4.46539         0.000480      0.000083     -0.000299
     11.21313     14.14927      8.86780         0.000545     -0.000376      0.000679
     11.77047      6.65305      9.49730        -0.001106      0.000324      0.000269
     12.71590      9.04659      9.41278         0.000621      0.000155      0.000397
      8.22074      0.48906      0.39348         0.004878     -0.000351      0.002106
      9.62411      2.90545      3.92371         0.000462     -0.000025     -0.000213
     12.02100     10.74984      6.21657        -0.000260     -0.000044     -0.000529
      1.58259      3.65202      0.94453        -0.000344     -0.000410     -0.000575
      0.77251      1.11009      0.87249        -0.002935     -0.000787      0.001423
      6.67524      6.65806      6.34292         0.000640      0.000368     -0.000493
      6.08361      9.82961      3.90672        -0.000148     -0.000123      0.000091
      4.37371      7.00357      7.95320         0.000109      0.000927      0.000266
      5.22579      9.01316      9.71641        -0.001802     -0.000380     -0.000405
      3.35047      1.63068      0.08503         0.000249      0.000071      0.000082
      8.65852      9.08588      8.13392         0.000961     -0.001476      0.000330
      9.08182      5.67690      6.20872        -0.000931      0.000288      0.000062
     13.76234     10.98568      9.28276        -0.000407     -0.000192      0.000520
     15.16536     15.11779      9.18066        -0.001404      0.000454      0.001034
     10.13746      5.63118      0.44817         0.000998      0.000029      0.000078
     11.56723      8.29221      3.73812         0.000065     -0.000077     -0.000610
      3.72521      4.62244      4.15536        -0.000635      0.000823      0.000362
      4.07581      7.15942      9.88372        -0.000394     -0.001723     -0.002070
     12.05732      5.24975     10.26126         0.000892      0.000107     -0.008781
     13.71915      9.84591     10.31628         0.006576      0.001292     -0.001317
      7.81850      6.16868      5.36369        -0.002868      0.000892      0.000820
      4.93643      7.20336      3.37226         0.000433     -0.000023      0.000937
      4.72145      3.91170      1.33270        -0.000679     -0.000013     -0.000950
      6.88478     12.08641      9.45877        -0.001023      0.000887      0.000350
      4.84424      4.17557      6.92455        -0.001759      0.000995      0.001045
     10.72249     11.19311      8.86242         0.000103      0.000928      0.001044
     11.39577      7.77231      6.77728         0.000069      0.000205      0.001072
     12.71696     10.93332      3.28833        -0.000183     -0.000036      0.000117
      8.31634      3.42429      1.35693         0.000050      0.000365      0.000772
      2.61073      1.88052      3.47826        -0.000811      0.000089     -0.000040
      7.11271      9.64021      1.03023        -0.000267     -0.001520     -0.001496
      5.57167      9.48372      6.87699        -0.000364     -0.000294     -0.000810
      8.35820      6.17566      9.22846         0.000430      0.000628     -0.000326
     13.51411     13.43102      6.79515        -0.000085      0.000009     -0.000087
      9.08203     10.23904      4.99922         0.000355     -0.000521     -0.000240
     10.69182      5.57325      3.31346         0.000614     -0.000091      0.000665
     10.89591      8.62955      0.67142        -0.000816     -0.001018      0.000826
 -----------------------------------------------------------------------------------
    total drift:                               -0.000316     -0.002746      0.007111
```

Strain 2 is ε₂ = 1%.

```
point 1
DAV:  35    -0.581513712765E+03   -0.17951E-05   -0.10598E-05  5700   0.176E-02
   1 F= -.58151371E+03 E0= -.58151371E+03  d E =-.306154E-83  mag=     1.0000
  in kB      -3.50774    -6.98379    -3.66028    -0.46425     0.13447    -0.08059
  largest force 110.1 meV/Å
point 2
DAV:  11    -0.581521136027E+03   -0.94989E-06   -0.52883E-06  4755   0.308E-02
   1 F= -.58152114E+03 E0= -.58152114E+03  d E =-.496951E-78  mag=     1.0000
  in kB      -3.22032    -4.64109    -3.11597    -0.43241    -0.01360     0.04739
  largest force 14.1 meV/Å
point 3
DAV:   8    -0.581521237641E+03    0.31451E-06   -0.48098E-06  5940   0.316E-02
   1 F= -.58152124E+03 E0= -.58152124E+03  d E =-.619641E-79  mag=     1.0000
  in kB      -3.17003    -4.76732    -3.14749    -0.35614    -0.04911     0.08894
  largest force 22.0 meV/Å
point 4
DAV:   7    -0.581521550451E+03   -0.73470E-06   -0.69178E-06  6975   0.245E-02
   1 F= -.58152155E+03 E0= -.58152155E+03  d E =-.177838E-78  mag=     1.0000
  in kB      -3.19473    -4.84706    -3.17660    -0.39263    -0.02774     0.09019
  largest force 7.0 meV/Å
point 5
DAV:  14    -0.581521556620E+03   -0.24276E-07   -0.26049E-07  3165   0.842E-03
   1 F= -.58152156E+03 E0= -.58152156E+03  d E =-.435026E-78  mag=     1.0000
  in kB      -3.18138    -4.79745    -3.17502    -0.41310    -0.02446     0.09700
  largest force 11.2 meV/Å
point 6
DAV:  14    -0.581521602896E+03   -0.83419E-08   -0.15137E-07  3300   0.544E-03
   1 F= -.58152160E+03 E0= -.58152160E+03  d E =-.830925E-78  mag=     1.0000
  in kB      -3.15509    -4.76002    -3.15968    -0.41296    -0.02678     0.09692
  largest force 3.6 meV/Å
point 7
DAV:  14    -0.581521613032E+03   -0.42888E-07   -0.25632E-07  3225   0.671E-03
   1 F= -.58152161E+03 E0= -.58152161E+03  d E =-.579848E-78  mag=     1.0000
  in kB      -3.15261    -4.75541    -3.16421    -0.41488    -0.02928     0.10560
  largest force 4.5 meV/Å
point 8
DAV:  14    -0.581521618243E+03   -0.80981E-08   -0.11816E-07  3270   0.514E-03
   1 F= -.58152162E+03 E0= -.58152162E+03  d E =-.105988E-77  mag=     1.0000
  in kB      -3.14983    -4.75893    -3.16871    -0.41773    -0.02775     0.10425
  largest force 2.4 meV/Å
point 9
DAV:  14    -0.581521618317E+03   -0.50641E-08   -0.19799E-08  3075   0.189E-03
   1 F= -.58152162E+03 E0= -.58152162E+03  d E =-.106079E-77  mag=     1.0000
  in kB      -3.14675    -4.75548    -3.16585    -0.41791    -0.02804     0.10417
  largest force 1.7 meV/Å
```

The last point's cell, positions and forces are:

```
  volume of cell :     1121.20
      direct lattice vectors                 reciprocal lattice vectors
     9.791669200  0.109353900 -0.082110700     0.102490465 -0.037130048 -0.006181726
     3.942523600 10.886979900 -0.026369200    -0.001394239  0.092252614 -0.043401653
     2.446221000  4.997053100 10.542930200     0.000794732 -0.000058442  0.094693594

 POSITION                                       TOTAL-FORCE (eV/Angst)
 -----------------------------------------------------------------------------------
      4.10416      9.72436      0.58526         0.000076      0.000148      0.000180
      2.53624      5.69352      0.71411         0.000035     -0.000015      0.000066
      9.62974     11.68476      2.14002         0.000098     -0.000001     -0.000075
      8.43737      7.43452      4.46042         0.000152      0.000091      0.000068
      7.12381     12.41863      6.50625        -0.000052      0.000112      0.000057
      3.80071      5.09465      9.56067        -0.000032      0.000020      0.000030
      6.57299      6.47405      0.93900         0.000012      0.000017     -0.000124
      7.41500      5.05313      4.45782         0.000177      0.000137     -0.000034
     11.32605     14.28209      8.87359         0.000040     -0.000286      0.000412
     11.87059      6.73074      9.50071         0.000016      0.000057     -0.000245
     12.81390      9.13592      9.42988        -0.000126     -0.000023      0.000019
      8.31347      0.50324      0.41646        -0.000060     -0.000147      0.000018
      9.76082      2.91610      3.92112         0.000027      0.000019      0.000031
     12.07341     10.89436      6.21284         0.000064      0.000080      0.000103
      1.58744      3.67883      0.94151         0.000040     -0.000042      0.000105
      0.76897      1.13302      0.86317         0.000349      0.000079     -0.000151
      6.79445      6.71259      6.34761         0.000103     -0.000018     -0.000001
      6.15441      9.92755      3.90440         0.000079     -0.000052      0.000034
      4.36165      7.09768      7.92755         0.000091     -0.000034      0.000048
      5.22738      9.09107      9.70055         0.000130     -0.000059     -0.000066
      3.35425      1.64967      0.02598         0.000049      0.000089      0.000050
      8.72400      9.17402      8.20817         0.000196     -0.000051      0.000019
      9.20163      5.72521      6.23145         0.000035      0.000017     -0.000083
     13.87568     11.07349      9.28694        -0.000043      0.000085     -0.000144
     15.29815     15.29683      9.18929         0.000213      0.000442     -0.000204
     10.24425      5.67608      0.47163         0.000008     -0.000062      0.000016
     11.74748      8.34932      3.73810         0.000023     -0.000013     -0.000006
      3.83057      4.62015      4.10023         0.000097      0.000030      0.000026
      4.08314      7.23934      9.86885        -0.000064     -0.000061     -0.000128
     12.16518      5.32290     10.25865        -0.001132     -0.001139      0.000500
     13.83597      9.93042     10.31882        -0.000504      0.000544      0.000227
      7.95040      6.23090      5.37618        -0.000629      0.001281     -0.000204
      5.03366      7.24505      3.41055         0.000079     -0.000180      0.000104
      4.76976      3.94542      1.24222        -0.000054     -0.000088     -0.000219
      6.91209     12.23502      9.46526        -0.000381     -0.000011     -0.000342
      4.88980      4.24221      6.92075         0.000007      0.000046     -0.000337
     10.81770     11.30869      8.89901        -0.000080      0.000283      0.000237
     11.47359      7.90814      6.79884        -0.000611     -0.000303      0.000146
     12.88100     11.02622      3.29856         0.000038      0.000015      0.000240
      8.40804      3.46348      1.38507         0.000044     -0.000393      0.000245
      2.65954      1.89516      3.44493         0.000127      0.000024     -0.000101
      7.15275      9.75163      0.99463         0.000693     -0.000122     -0.000508
      5.66322      9.56303      6.89114         0.000315     -0.000375      0.000010
      8.46403      6.20315      9.24996         0.000412     -0.000065     -0.000383
     13.62251     13.54702      6.79323         0.000067      0.000115      0.000098
      9.16605     10.36143      4.98798         0.000123     -0.000221     -0.000221
     10.86495      5.60235      3.33983        -0.000002      0.000217      0.000380
     11.01245      8.71993      0.69235        -0.000245     -0.000191      0.000110
 -----------------------------------------------------------------------------------
    total drift:                               -0.008522      0.002925     -0.001727
```

Strain 2 reversed is ε₂ = −1%.

```
point 1
DAV:  35    -0.581511882640E+03   -0.53908E-06   -0.21509E-05  5625   0.232E-02
   1 F= -.58151188E+03 E0= -.58151188E+03  d E =-.953658E-25  mag=     1.0000
  in kB      -1.54210     2.23835    -1.46866     0.47995    -0.17186     0.07938
  largest force 114.6 meV/Å
point 2
DAV:  11    -0.581519499015E+03    0.54310E-06   -0.40160E-06  5175   0.378E-02
   1 F= -.58151950E+03 E0= -.58151950E+03  d E =-.490972E-23  mag=     1.0000
  in kB      -1.82970    -0.24824    -1.98515     0.41724    -0.06351    -0.02771
  largest force 18.9 meV/Å
point 3
DAV:   8    -0.581519570849E+03   -0.10670E-06   -0.93641E-06  6840   0.290E-02
   1 F= -.58151957E+03 E0= -.58151957E+03  d E =-.102926E-21  mag=     1.0000
  in kB      -2.02617    -0.45444    -2.20580     0.33785     0.02723    -0.08783
  largest force 36.2 meV/Å
point 4
DAV:   8    -0.581520348784E+03   -0.60009E-06   -0.60965E-06  5730   0.262E-02
   1 F= -.58152035E+03 E0= -.58152035E+03  d E =-.143034E-21  mag=     1.0000
  in kB      -1.86928    -0.12884    -2.01585     0.35508     0.01627    -0.12150
  largest force 10.5 meV/Å
point 5
DAV:  14    -0.581520459579E+03   -0.88683E-07   -0.11081E-06  3615   0.110E-02
   1 F= -.58152046E+03 E0= -.58152046E+03  d E =-.250274E-21  mag=     1.0000
  in kB      -1.85986    -0.17508    -1.99552     0.38773    -0.03078    -0.09585
  largest force 11.9 meV/Å
point 6
DAV:  14    -0.581520655116E+03   -0.61253E-07   -0.26790E-07  3195   0.741E-03
   1 F= -.58152066E+03 E0= -.58152066E+03  d E =-.245330E-21  mag=     1.0000
  in kB      -1.90743    -0.23771    -2.01817     0.38189    -0.01136    -0.10498
  largest force 6.5 meV/Å
point 7
DAV:  14    -0.581520785639E+03   -0.45758E-07   -0.37348E-07  3315   0.872E-03
   1 F= -.58152079E+03 E0= -.58152079E+03  d E =-.204142E-21  mag=     1.0000
  in kB      -1.93672    -0.25481    -2.01502     0.40355    -0.00513    -0.12321
  largest force 7.0 meV/Å
point 8
DAV:  14    -0.581520835011E+03   -0.80847E-07   -0.55806E-07  3225   0.108E-02
   1 F= -.58152084E+03 E0= -.58152084E+03  d E =-.137475E-21  mag=     1.0000
  in kB      -1.99019    -0.30309    -2.01515     0.41032    -0.00642    -0.14366
  largest force 13.4 meV/Å
point 9
DAV:  14    -0.581520870557E+03   -0.29140E-07   -0.29658E-07  3300   0.683E-03
   1 F= -.58152087E+03 E0= -.58152087E+03  d E =-.114993E-21  mag=     1.0000
  in kB      -1.99067    -0.31909    -2.00870     0.41731    -0.01639    -0.15216
  largest force 8.9 meV/Å
point 10
DAV:  14    -0.581520894927E+03   -0.58208E-10   -0.16185E-07  3165   0.672E-03
   1 F= -.58152089E+03 E0= -.58152089E+03  d E =-.113136E-21  mag=     1.0000
  in kB      -1.96716    -0.28642    -1.97142     0.42210    -0.01651    -0.15380
  largest force 6.7 meV/Å
point 11
DAV:  14    -0.581520908737E+03   -0.24138E-07   -0.31828E-07  3360   0.662E-03
   1 F= -.58152091E+03 E0= -.58152091E+03  d E =-.904609E-22  mag=     1.0000
  in kB      -2.00914    -0.32615    -1.99697     0.43373    -0.01693    -0.16697
  largest force 5.6 meV/Å
point 12
DAV:  14    -0.581520908849E+03    0.18772E-08   -0.41786E-08  3195   0.281E-03
   1 F= -.58152091E+03 E0= -.58152091E+03  d E =-.909618E-22  mag=     1.0000
  in kB      -2.00677    -0.31918    -1.99148     0.43402    -0.01725    -0.16645
  largest force 4.9 meV/Å
```

The last point's cell, positions and forces are:

```
  volume of cell :     1099.00
      direct lattice vectors                 reciprocal lattice vectors
     9.791669200  0.107188500 -0.082110700     0.102490465 -0.037880150 -0.006181726
     3.942523600 10.671396100 -0.026369200    -0.001394239  0.094116303 -0.043401652
     2.446221000  4.898101500 10.542930200     0.000794732 -0.000059622  0.094693594

 POSITION                                       TOTAL-FORCE (eV/Angst)
 -----------------------------------------------------------------------------------
      4.09182      9.49158      0.62561         0.000486     -0.000298      0.000108
      2.56163      5.61975      0.73704         0.000277     -0.000128      0.000138
      9.64080     11.47332      2.15299         0.000145      0.000015      0.000156
      8.35962      7.25438      4.33437         0.000238      0.000179     -0.000238
      7.09047     12.18813      6.49448         0.000231     -0.000054     -0.000020
      3.80542      4.93925      9.57873         0.000234     -0.000569     -0.000038
      6.61133      6.29318      0.93760         0.000124      0.000028      0.000061
      7.34267      4.87439      4.47226        -0.000020     -0.000492     -0.000196
     11.32785     14.01482      8.87337         0.000319      0.000008     -0.000190
     11.89455      6.60026      9.51273         0.000228     -0.000027     -0.000450
     12.85831      8.97217      9.42410         0.000037      0.000391     -0.000089
      8.31843      0.51126      0.41620        -0.000083     -0.000558      0.000021
      9.74783      2.88277      3.94390         0.000140     -0.000069      0.000144
     12.10571     10.66467      6.22696         0.000217      0.000027     -0.000114
      1.60944      3.61135      0.94913         0.000378     -0.000201      0.000103
      0.78650      1.09801      0.87842         0.000662      0.000036      0.000046
      6.75636      6.62104      6.28760         0.000333      0.000074     -0.000042
      6.13966      9.71800      3.91143         0.000106     -0.000116      0.000079
      4.38879      6.93219      7.94326         0.000143     -0.000095      0.000116
      5.26993      8.93129      9.71617         0.000242     -0.000356      0.000196
      3.38159      1.58928      0.03267         0.000257     -0.000121      0.000115
      8.73617      9.01208      8.12400         0.000467     -0.000208      0.000091
      9.16096      5.63964      6.17964         0.000345     -0.000047      0.000025
     13.90679     10.90563      9.30056         0.000202      0.000185     -0.000395
     15.29406     14.96707      9.20822         0.000575      0.000446     -0.000288
     10.26609      5.59387      0.47151         0.000077     -0.000089      0.000049
     11.69560      8.21489      3.77356        -0.000013      0.000071     -0.000013
      3.80233      4.55182      4.14026         0.000153     -0.000029      0.000163
      4.11266      7.08219      9.87945        -0.000694      0.000038      0.000215
     12.17241      5.19691     10.27710        -0.001134      0.000624      0.001513
     13.86823      9.76040     10.32824        -0.004604     -0.000390     -0.001715
      7.89485      6.09767      5.31825        -0.001543      0.001268      0.001334
      4.97465      7.12447      3.34459         0.000958      0.000091      0.000379
      4.77788      3.84228      1.30553        -0.000138      0.000371      0.000119
      6.94981     11.97221      9.45214        -0.000079     -0.000110      0.000344
      4.91875      4.12908      6.91500         0.000080      0.000004      0.000038
     10.83834     11.08084      8.88952        -0.000315      0.000262     -0.000140
     11.50683      7.69990      6.79483        -0.000110     -0.000150     -0.000455
     12.84715     10.83134      3.30812         0.000014     -0.000146      0.000061
      8.41478      3.42830      1.38949        -0.000673     -0.000570     -0.000611
      2.62880      1.85541      3.46840         0.000313      0.000134      0.000134
      7.17521      9.51681      1.02491         0.000247      0.000258      0.000078
      5.61840      9.39509      6.87406         0.000311     -0.000357     -0.000313
      8.46474      6.11353      9.21834         0.000437      0.000841      0.000295
     13.64499     13.30181      6.81622         0.000065     -0.000508     -0.000163
      9.15744     10.12925      5.00335         0.000158      0.000030     -0.000301
     10.85945      5.51072      3.33617         0.000311      0.000291     -0.000642
     10.99830      8.56497      0.70105        -0.000102      0.000015      0.000288
 -----------------------------------------------------------------------------------
    total drift:                               -0.004067     -0.000557      0.010393
```

Strain 3 is ε₃ = 1%.

```
point 1
DAV:  36    -0.581515745481E+03    0.22959E-06   -0.58756E-06  5355   0.183E-02
   1 F= -.58151575E+03 E0= -.58151575E+03  d E =-.203841E-13  mag=     1.0000
  in kB      -3.64515    -3.61045    -6.18619    -0.06095     0.00591     0.03144
  largest force 86.9 meV/Å
point 2
DAV:   8    -0.581521271072E+03   -0.22048E-05   -0.15755E-05  7575   0.310E-02
   1 F= -.58152127E+03 E0= -.58152127E+03  d E =-.397121E-12  mag=     1.0000
  in kB      -3.33127    -3.01774    -4.35147     0.04374     0.02556     0.04122
  largest force 23.3 meV/Å
point 3
DAV:   7    -0.581521301066E+03   -0.98921E-06   -0.13751E-05  7140   0.269E-02
   1 F= -.58152130E+03 E0= -.58152130E+03  d E =-.283208E-11  mag=     1.0000
  in kB      -3.37176    -3.04250    -4.48553     0.02606     0.02220     0.03674
  largest force 25.8 meV/Å
point 4
DAV:   7    -0.581521473833E+03   -0.48253E-06   -0.29427E-06  5670   0.231E-02
   1 F= -.58152147E+03 E0= -.58152147E+03  d E =-.759791E-11  mag=     1.0000
  in kB      -3.40730    -3.13609    -4.60326     0.05144     0.00565     0.02241
  largest force 12.7 meV/Å
point 5
DAV:  14    -0.581521522514E+03   -0.14334E-08   -0.92104E-07  3240   0.862E-03
   1 F= -.58152152E+03 E0= -.58152152E+03  d E =-.255330E-85  mag=     1.0000
  in kB      -3.39455    -3.13777    -4.54807     0.06539     0.00202     0.02446
  largest force 15.2 meV/Å
point 6
DAV:  14    -0.581521591231E+03   -0.94187E-08   -0.17951E-07  3285   0.604E-03
   1 F= -.58152159E+03 E0= -.58152159E+03  d E =-.293751E-85  mag=     1.0000
  in kB      -3.38618    -3.11378    -4.51239     0.05373     0.01490     0.01794
  largest force 3.2 meV/Å
point 7
DAV:  14    -0.581521595578E+03   -0.30548E-07   -0.16223E-07  3360   0.562E-03
   1 F= -.58152160E+03 E0= -.58152160E+03  d E =-.689325E-85  mag=     1.0000
  in kB      -3.37723    -3.10303    -4.51008     0.06234     0.01840     0.01691
  largest force 5.0 meV/Å
point 8
DAV:  14    -0.581521596117E+03    0.10386E-07   -0.18078E-07  3180   0.506E-03
   1 F= -.58152160E+03 E0= -.58152160E+03  d E =-.641958E-85  mag=     1.0000
  in kB      -3.37877    -3.11097    -4.51628     0.06034     0.02045     0.01933
  largest force 3.4 meV/Å
point 9
DAV:  14    -0.581521596952E+03    0.19001E-07   -0.23915E-07  3105   0.518E-03
   1 F= -.58152160E+03 E0= -.58152160E+03  d E =-.325866E-85  mag=     1.0000
  in kB      -3.38262    -3.12302    -4.51808     0.05791     0.02068     0.01565
  largest force 3.3 meV/Å
point 10
DAV:  14    -0.581521596889E+03    0.25175E-07   -0.78862E-08  3045   0.231E-03
   1 F= -.58152160E+03 E0= -.58152160E+03  d E =-.326948E-85  mag=     1.0000
  in kB      -3.38060    -3.12098    -4.51542     0.05794     0.02034     0.01535
  largest force 4.4 meV/Å
```

The last point's cell, positions and forces are:

```
  volume of cell :     1121.20
      direct lattice vectors                 reciprocal lattice vectors
     9.791669200  0.108271200 -0.082931800     0.102490465 -0.037501348 -0.006120521
     3.942523600 10.779188000 -0.026632900    -0.001394239  0.093175140 -0.042971933
     2.446221000  4.947577300 10.648359500     0.000794731 -0.000059026  0.093756033

 POSITION                                       TOTAL-FORCE (eV/Angst)
 -----------------------------------------------------------------------------------
      4.09244      9.61239      0.60543        -0.000234      0.001062      0.000200
      2.54771      5.65958      0.72180        -0.000084     -0.000182      0.000086
      9.62286     11.57394      2.17742         0.000027      0.000032      0.000200
      8.40430      7.34061      4.46605        -0.000090     -0.000156      0.000240
      7.08868     12.31085      6.57126         0.000006      0.000002      0.000163
      3.79683      5.01623      9.67108        -0.000237      0.000378      0.000357
      6.59133      6.37095      0.93850        -0.000123      0.000045      0.000055
      7.39343      4.95665      4.54519        -0.000009      0.000153      0.000292
     11.32068     14.15022      8.96412        -0.000029      0.000017      0.000180
     11.87943      6.66829      9.60372        -0.000293      0.000364      0.000824
     12.83612      9.05510      9.52739         0.000077     -0.000035      0.000138
      8.31192      0.51338      0.41971         0.000330     -0.000053      0.000330
      9.74807      2.89967      3.95855        -0.000006      0.000000      0.000087
     12.09352     10.78115      6.27529         0.000064     -0.000007      0.000044
      1.60055      3.64657      0.94196        -0.000073      0.000146     -0.000123
      0.77592      1.11919      0.86842        -0.000166     -0.000421     -0.000154
      6.79238      6.66289      6.39629         0.000150     -0.000076     -0.000135
      6.14436      9.81897      3.95433        -0.000043      0.000072      0.000169
      4.37896      7.01579      8.03482         0.000065     -0.000014      0.000517
      5.25012      9.01495      9.80674         0.000018     -0.000032      0.000185
      3.36901      1.62000      0.02037        -0.000077      0.000153      0.000072
      8.74432      9.09003      8.20392         0.000196     -0.000321      0.000195
      9.20187      5.68549      6.27642        -0.000083      0.000047     -0.000161
     13.88974     10.99091      9.39308        -0.000119     -0.000062      0.000205
     15.28698     15.13437      9.30586         0.000225      0.000466      0.000341
     10.25400      5.63536      0.46656         0.000020     -0.000087      0.000066
     11.73272      8.27465      3.79398        -0.000010      0.000020      0.000091
      3.80864      4.58581      4.16388        -0.000040      0.000039      0.000078
      4.09685      7.16247      9.97384         0.000536      0.000042     -0.000511
     12.16356      5.26386     10.37151         0.000960     -0.002294     -0.003638
     13.85208      9.84699     10.42359         0.000139     -0.000134     -0.001745
      7.93800      6.16137      5.42258         0.000171      0.000803     -0.000125
      5.02943      7.17159      3.41293        -0.000104     -0.000130      0.000302
      4.75913      3.88532      1.29653        -0.000152     -0.000058      0.000457
      6.92754     12.10744      9.55004        -0.000372     -0.000175      0.000042
      4.89214      4.19522      6.99221        -0.000462      0.000566      0.000266
     10.83275     11.18906      8.97570         0.000072      0.000059      0.000128
     11.50460      7.80223      6.86040        -0.000299      0.000055      0.000069
     12.85631     10.92534      3.32556        -0.000231     -0.000067      0.000121
      8.41336      3.44182      1.39125        -0.000117      0.000384      0.000314
      2.63988      1.87280      3.50533         0.000187      0.000054      0.000460
      7.15642      9.64433      1.01959        -0.000119     -0.000369     -0.000241
      5.64535      9.47535      6.95891        -0.000066     -0.000196     -0.000022
      8.46600      6.16562      9.31575         0.000006      0.000274     -0.000522
     13.62557     13.42728      6.85070         0.000110      0.000136     -0.000058
      9.16421     10.24402      5.04996        -0.000159     -0.000119      0.000028
     10.85079      5.56225      3.34803         0.000232      0.000071      0.000200
     11.00352      8.64480      0.69788         0.000203     -0.000454     -0.000063
 -----------------------------------------------------------------------------------
    total drift:                                0.004367     -0.000961     -0.000222
```

Strain 3 reversed is ε₃ = −1%.

```
point 1
DAV:  34    -0.581515635791E+03   -0.87623E-06   -0.13029E-06  4830   0.117E-02
   1 F= -.58151564E+03 E0= -.58151564E+03  d E =-.142865E-20  mag=     1.0000
  in kB      -1.41632    -1.39019     1.22094     0.02641    -0.03599    -0.05592
  largest force 93.0 meV/Å
point 2
DAV:   8    -0.581521441817E+03   -0.20477E-05   -0.22099E-05  7935   0.319E-02
   1 F= -.58152144E+03 E0= -.58152144E+03  d E =-.966147E-20  mag=     1.0000
  in kB      -1.71394    -1.99503    -0.64443    -0.07550    -0.06311    -0.04890
  largest force 15.6 meV/Å
point 3
DAV:   7    -0.581521518891E+03   -0.82049E-06   -0.38147E-06  5700   0.212E-02
   1 F= -.58152152E+03 E0= -.58152152E+03  d E =-.302770E-19  mag=     1.0000
  in kB      -1.75280    -2.07636    -0.59013    -0.06571    -0.04685    -0.05705
  largest force 11.4 meV/Å
point 4
DAV:   6    -0.581521614157E+03   -0.14091E-05   -0.18701E-05  8535   0.279E-02
   1 F= -.58152161E+03 E0= -.58152161E+03  d E =-.665999E-19  mag=     1.0000
  in kB      -1.69005    -1.95100    -0.47351    -0.09685    -0.03497    -0.05225
  largest force 11.0 meV/Å
point 5
DAV:  14    -0.581521642113E+03   -0.77151E-07   -0.27792E-07  3300   0.670E-03
   1 F= -.58152164E+03 E0= -.58152164E+03  d E =-.730646E-19  mag=     1.0000
  in kB      -1.68227    -1.92839    -0.50277    -0.09873    -0.03670    -0.03803
  largest force 7.7 meV/Å
point 6
DAV:  14    -0.581521663409E+03   -0.50368E-07   -0.19881E-07  3285   0.622E-03
   1 F= -.58152166E+03 E0= -.58152166E+03  d E =-.927351E-19  mag=     1.0000
  in kB      -1.68243    -1.94535    -0.52832    -0.08844    -0.04330    -0.03853
  largest force 3.1 meV/Å
point 7
DAV:  14    -0.581521666824E+03   -0.15858E-07   -0.16935E-07  3165   0.594E-03
   1 F= -.58152167E+03 E0= -.58152167E+03  d E =-.934765E-19  mag=     1.0000
  in kB      -1.68424    -1.94381    -0.52602    -0.09008    -0.04296    -0.03614
  largest force 5.2 meV/Å
point 8
DAV:  14    -0.581521667892E+03   -0.43423E-07   -0.14960E-07  3210   0.537E-03
   1 F= -.58152167E+03 E0= -.58152167E+03  d E =-.107997E-18  mag=     1.0000
  in kB      -1.68682    -1.94250    -0.52648    -0.09269    -0.04409    -0.03332
  largest force 5.1 meV/Å
point 9
DAV:  14    -0.581521670753E+03   -0.87857E-08   -0.13364E-07  3180   0.521E-03
   1 F= -.58152167E+03 E0= -.58152167E+03  d E =-.103992E-18  mag=     1.0000
  in kB      -1.67682    -1.93395    -0.51468    -0.09191    -0.04641    -0.03517
  largest force 2.4 meV/Å
point 10
DAV:  14    -0.581521670860E+03    0.22956E-08   -0.22645E-08  3135   0.224E-03
   1 F= -.58152167E+03 E0= -.58152167E+03  d E =-.103744E-18  mag=     1.0000
  in kB      -1.67815    -1.93556    -0.51623    -0.09159    -0.04632    -0.03503
  largest force 1.7 meV/Å
```

The last point's cell, positions and forces are:

```
  volume of cell :     1099.00
      direct lattice vectors                 reciprocal lattice vectors
     9.791669200  0.108271200 -0.081289600     0.102490465 -0.037501348 -0.006244168
     3.942523600 10.779188000 -0.026105500    -0.001394239  0.093175140 -0.043840053
     2.446221000  4.947577300 10.437500900     0.000794732 -0.000059026  0.095650095

 POSITION                                       TOTAL-FORCE (eV/Angst)
 -----------------------------------------------------------------------------------
      4.10050      9.60523      0.60523         0.000102     -0.000503     -0.000139
      2.54130      5.65364      0.72308         0.000126      0.000216     -0.000091
      9.64143     11.58872      2.11033        -0.000081      0.000129      0.000002
      8.42100      7.34870      4.35314         0.000064      0.000088     -0.000161
      7.12764     12.29743      6.42995         0.000090     -0.000025     -0.000039
      3.79851      5.01839      9.46256         0.000011     -0.000067      0.000019
      6.58823      6.39961      0.93938         0.000072     -0.000155      0.000028
      7.38809      4.97068      4.39442        -0.000060      0.000007     -0.000137
     11.33124     14.14858      8.78152         0.000039      0.000188     -0.000358
     11.87449      6.66215      9.40819        -0.000163      0.000167     -0.000063
     12.82140      9.05476      9.32552        -0.000085     -0.000263     -0.000178
      8.31522      0.50071      0.41965        -0.000253     -0.000106     -0.000239
      9.76559      2.89657      3.90446        -0.000137      0.000013     -0.000057
     12.07111     10.78589      6.16072        -0.000074     -0.000042     -0.000076
      1.58767      3.64392      0.94337         0.000062     -0.000083      0.000196
      0.77552      1.11458      0.86914         0.000345     -0.000605      0.000299
      6.78613      6.66100      6.25962        -0.000017      0.000090      0.000020
      6.15795      9.82678      3.86068        -0.000115     -0.000026     -0.000015
      4.35864      7.01677      7.82688         0.000025     -0.000032     -0.000201
      5.23336      9.00903      9.60319        -0.000035     -0.000058     -0.000028
      3.35927      1.62062      0.02232         0.000065     -0.000052     -0.000082
      8.70555      9.10000      8.12984        -0.000109      0.000035     -0.000011
      9.18691      5.66635      6.14864         0.000032     -0.000024      0.000209
     13.88043     10.98990      9.19046         0.000055      0.000033     -0.000233
     15.29451     15.12890      9.09629        -0.000290     -0.000646      0.000126
     10.24723      5.63668      0.47664        -0.000010     -0.000065      0.000100
     11.72550      8.28418      3.71731        -0.000036      0.000018     -0.000029
      3.83866      4.57491      4.06557        -0.000099     -0.000045     -0.000012
      4.08780      7.16103      9.76708        -0.000670      0.000138      0.000443
     12.16642      5.25681     10.16464         0.000654      0.001466     -0.000423
     13.84047      9.84518     10.21933        -0.000098      0.000555      0.000996
      7.93464      6.16084      5.28924         0.001287     -0.000205     -0.000542
      5.00025      7.18788      3.35858        -0.000098      0.000182     -0.000102
      4.78210      3.90374      1.23404         0.000010      0.000103     -0.000660
      6.92487     12.10634      9.36923         0.000035      0.000036     -0.000078
      4.91912      4.17798      6.84185         0.000324     -0.000068     -0.000027
     10.81322     11.20558      8.81275        -0.000064     -0.000212     -0.000205
     11.46618      7.81754      6.73262        -0.000196      0.000074      0.000121
     12.88243     10.92724      3.28176         0.000016     -0.000009     -0.000111
      8.40408      3.45035      1.38972        -0.000019      0.000116      0.000242
      2.65265      1.87775      3.40407        -0.000087     -0.000255     -0.000086
      7.16589      9.62871      0.99146         0.000019      0.000109      0.000235
      5.65120      9.47789      6.80683        -0.000047     -0.000313      0.000173
      8.46819      6.14867      9.15576         0.000053     -0.000388     -0.000117
     13.63992     13.41258      6.75777        -0.000493      0.000353      0.000383
      9.16431     10.25827      4.93725        -0.000116     -0.000070      0.000173
     10.88489      5.54646      3.32825         0.000105     -0.000143      0.000460
     11.00268      8.63765      0.69828        -0.000137      0.000346      0.000273
 -----------------------------------------------------------------------------------
    total drift:                                0.003190     -0.006219      0.008002
```

Strain 4 is ε₄ = 1.5%.

```
point 1
DAV:  36    -0.581515062354E+03   -0.78337E-07   -0.20082E-06  4845   0.127E-02
   1 F= -.58151506E+03 E0= -.58151506E+03  d E =-.143638E-18  mag=     1.0000
  in kB      -2.67373    -2.25442    -2.53469    -0.11003    -2.61349    -0.12309
  largest force 152.9 meV/Å
point 2
DAV:  18    -0.581523689818E+03   -0.16705E-05   -0.67592E-06  3555   0.145E-02
   1 F= -.58152369E+03 E0= -.58152369E+03  d E =-.422508E-14  mag=     1.0000
  in kB      -2.38922    -2.45016    -2.54242    -0.04505    -0.87133    -0.16742
  largest force 14.7 meV/Å
point 3
DAV:   8    -0.581523862421E+03   -0.74691E-07   -0.26185E-06  4440   0.224E-02
   1 F= -.58152386E+03 E0= -.58152386E+03  d E =-.606879E-14  mag=     1.0000
  in kB      -2.37449    -2.56371    -2.55545     0.01092    -0.89038    -0.14103
  largest force 22.9 meV/Å
point 4
DAV:   7    -0.581523923305E+03   -0.70787E-06   -0.16513E-06  4485   0.241E-02
   1 F= -.58152392E+03 E0= -.58152392E+03  d E =-.104284E-13  mag=     1.0000
  in kB      -2.39759    -2.53644    -2.55041     0.00681    -0.90951    -0.14684
  largest force 7.5 meV/Å
point 5
DAV:  14    -0.581523941620E+03   -0.16754E-06   -0.60377E-07  3225   0.812E-03
   1 F= -.58152394E+03 E0= -.58152394E+03  d E =-.103149E-13  mag=     1.0000
  in kB      -2.38301    -2.52094    -2.53178    -0.00391    -0.91295    -0.14888
  largest force 3.2 meV/Å
point 6
DAV:  14    -0.581523951197E+03   -0.54690E-07   -0.20993E-07  3315   0.505E-03
   1 F= -.58152395E+03 E0= -.58152395E+03  d E =-.827608E-14  mag=     1.0000
  in kB      -2.38046    -2.52867    -2.53190    -0.00206    -0.90409    -0.14998
  largest force 3.4 meV/Å
point 7
DAV:  14    -0.581523957743E+03   -0.11380E-06   -0.51769E-07  3270   0.695E-03
   1 F= -.58152396E+03 E0= -.58152396E+03  d E =-.922029E-14  mag=     1.0000
  in kB      -2.38074    -2.53254    -2.53320     0.00755    -0.89938    -0.15062
  largest force 3.5 meV/Å
point 8
DAV:  14    -0.581523957554E+03   -0.75324E-07   -0.37585E-07  3120   0.651E-03
   1 F= -.58152396E+03 E0= -.58152396E+03  d E =-.102716E-13  mag=     1.0000
  in kB      -2.38590    -2.53689    -2.53102     0.00950    -0.89528    -0.14979
  largest force 2.5 meV/Å
point 9
DAV:  14    -0.581523958144E+03   -0.23632E-07   -0.11819E-07  3165   0.280E-03
   1 F= -.58152396E+03 E0= -.58152396E+03  d E =-.102183E-13  mag=     1.0000
  in kB      -2.38010    -2.53245    -2.52608     0.00960    -0.89494    -0.14993
  largest force 1.7 meV/Å
```

The last point's cell, positions and forces are:

```
  volume of cell :     1110.04
      direct lattice vectors                 reciprocal lattice vectors
     9.791669200  0.107655400 -0.081298700     0.102490465 -0.037457093 -0.005900798
     3.942523600 10.778990200  0.054474700    -0.001394239  0.093505913 -0.044102947
     2.446221000  5.026649300 10.580037000     0.000794732 -0.000769271  0.094699363

 POSITION                                       TOTAL-FORCE (eV/Angst)
 -----------------------------------------------------------------------------------
      4.10170      9.59764      0.68463        -0.000043     -0.000184     -0.000308
      2.53783      5.65518      0.75665         0.000490     -0.000178      0.000142
      9.64357     11.59581      2.22168        -0.000050      0.000393      0.000108
      8.41322      7.37803      4.43811        -0.000062     -0.000602      0.000370
      7.10984     12.36258      6.58793         0.000182      0.000096      0.000269
      3.80695      5.09790      9.61262        -0.000397     -0.000099      0.000131
      6.59694      6.38968      0.98392         0.000037      0.000055     -0.000091
      7.39316      4.99759      4.55642        -0.000160     -0.000201     -0.000139
     11.31849     14.22305      8.97674         0.000015      0.000093      0.000027
     11.88383      6.74368      9.56290         0.000101     -0.000193     -0.000005
     12.83054      9.13302      9.48793        -0.000027     -0.000096     -0.000349
      8.31786      0.49684      0.42054        -0.000369     -0.000185     -0.000098
      9.74305      2.90753      3.94532        -0.000092      0.000157      0.000100
     12.07245     10.82933      6.29158        -0.000302      0.000113     -0.000062
      1.58915      3.64328      0.96881         0.000058      0.000529     -0.000014
      0.77877      1.10591      0.88248         0.001232      0.000599     -0.000548
      6.80157      6.73568      6.38145        -0.000002      0.000127      0.000249
      6.15217      9.84108      3.98273        -0.000117      0.000046      0.000157
      4.38130      7.09202      7.99234        -0.000159      0.000261      0.000218
      5.24179      9.09421      9.77280         0.000211     -0.000199     -0.000027
      3.36461      1.62577      0.05443        -0.000282      0.000113     -0.000036
      8.72534      9.15903      8.25126        -0.000141      0.000279      0.000102
      9.20589      5.74414      6.26948        -0.000313      0.000077     -0.000046
     13.88333     11.07227      9.36191         0.000103     -0.000269      0.000608
     15.30178     15.21265      9.31366         0.000534      0.000017     -0.000041
     10.24615      5.63293      0.50095        -0.000065     -0.000224     -0.000001
     11.73165      8.28404      3.82149         0.000185      0.000002      0.000012
      3.82159      4.59647      4.13397        -0.000014     -0.000121      0.000034
      4.09679      7.24098      9.93030         0.000428     -0.000144      0.000644
     12.17204      5.33347     10.31163        -0.001320      0.000248     -0.000008
     13.84357      9.92461     10.38838        -0.000158     -0.000276      0.000118
      7.94249      6.21535      5.41256         0.000136     -0.000209     -0.001643
      5.01723      7.19777      3.43175        -0.000339      0.000142      0.000489
      4.77443      3.90440      1.28898        -0.000203      0.000270     -0.000351
      6.92506     12.18953      9.54646        -0.000315     -0.000004     -0.000511
      4.89292      4.25801      6.95037        -0.000572      0.000112      0.000131
     10.81534     11.26916      8.96398        -0.000420      0.000060     -0.000145
     11.48735      7.85799      6.86382         0.000722     -0.000414      0.000111
     12.86816     10.93140      3.38290         0.000105     -0.000062      0.000336
      8.40558      3.44243      1.39950         0.000118     -0.000523     -0.000279
      2.63515      1.89530      3.45990         0.000175      0.000035      0.000125
      7.17083      9.63648      1.09085         0.000236     -0.000119     -0.000050
      5.64496      9.55059      6.95372        -0.000342     -0.000484      0.000062
      8.45762      6.23015      9.29326         0.000126      0.000365     -0.000275
     13.61030     13.47238      6.89825         0.000438      0.000317      0.000138
      9.15970     10.28749      5.07143         0.000080      0.000107      0.000013
     10.85456      5.56493      3.37397         0.000373      0.000210      0.000586
     11.00577      8.63557      0.76022         0.000178     -0.000037     -0.000253
 -----------------------------------------------------------------------------------
    total drift:                                0.003921     -0.003221      0.005079
```

Strain 4 reversed is ε₄ = −1.5%.

```
point 1
DAV:  37    -0.581515225392E+03   -0.13140E-05   -0.87741E-06  4710   0.205E-02
   1 F= -.58151523E+03 E0= -.58151523E+03  d E =-.122955E-14  mag=     1.0000
  in kB      -2.41396    -2.70622    -2.60196     0.10054     2.59221     0.11425
  largest force 153.1 meV/Å
point 2
DAV:  21    -0.581523717807E+03   -0.10453E-05   -0.16655E-06  4395   0.979E-03
   1 F= -.58152372E+03 E0= -.58152372E+03  d E =-.794055E-15  mag=     1.0000
  in kB      -2.71156    -2.54757    -2.61580     0.03599     0.85060     0.15884
  largest force 11.6 meV/Å
point 3
DAV:   7    -0.581523770870E+03   -0.19106E-05   -0.13538E-05  7845   0.370E-02
   1 F= -.58152377E+03 E0= -.58152377E+03  d E =-.162833E-14  mag=     1.0000
  in kB      -2.78691    -2.46946    -2.64566    -0.02689     0.88020     0.11196
  largest force 24.4 meV/Å
point 4
DAV:   7    -0.581523832213E+03   -0.97773E-06   -0.29233E-06  5505   0.184E-02
   1 F= -.58152383E+03 E0= -.58152383E+03  d E =-.316107E-14  mag=     1.0000
  in kB      -2.76330    -2.53779    -2.68068    -0.05937     0.93296     0.11453
  largest force 17.3 meV/Å
point 5
DAV:  14    -0.581523999639E+03    0.60369E-07   -0.21373E-07  3150   0.746E-03
   1 F= -.58152400E+03 E0= -.58152400E+03  d E =-.308659E-14  mag=     1.0000
  in kB      -2.70249    -2.52901    -2.61657    -0.01383     0.91306     0.12775
  largest force 5.6 meV/Å
point 6
DAV:  14    -0.581524017258E+03   -0.80654E-08   -0.17540E-07  3270   0.619E-03
   1 F= -.58152402E+03 E0= -.58152402E+03  d E =-.279154E-14  mag=     1.0000
  in kB      -2.74719    -2.51938    -2.64450    -0.01755     0.90598     0.12554
  largest force 7.0 meV/Å
point 7
DAV:  14    -0.581524041742E+03   -0.35787E-07   -0.27146E-07  3225   0.706E-03
   1 F= -.58152404E+03 E0= -.58152404E+03  d E =-.295531E-14  mag=     1.0000
  in kB      -2.74635    -2.52930    -2.64989    -0.01510     0.90756     0.12233
  largest force 3.0 meV/Å
point 8
DAV:  14    -0.581524041815E+03   -0.60027E-09   -0.45003E-08  3075   0.259E-03
   1 F= -.58152404E+03 E0= -.58152404E+03  d E =-.298638E-14  mag=     1.0000
  in kB      -2.74380    -2.52673    -2.64671    -0.01552     0.90847     0.12254
  largest force 2.3 meV/Å
```

The last point's cell, positions and forces are:

```
  volume of cell :     1110.04
      direct lattice vectors                 reciprocal lattice vectors
     9.791669200  0.108887000 -0.082922700     0.102490465 -0.037549823 -0.006463350
     3.942523600 10.779385800 -0.107213100    -0.001394238  0.092854850 -0.042705241
     2.446221000  4.868505300 10.505823400     0.000794731  0.000651213  0.094698477

 POSITION                                       TOTAL-FORCE (eV/Angst)
 -----------------------------------------------------------------------------------
      4.09190      9.61827      0.52667         0.001288     -0.000177      0.000054
      2.55025      5.65736      0.68795        -0.000006     -0.000154     -0.000223
      9.62296     11.56558      2.06588        -0.000034      0.000147      0.000072
      8.41229      7.31718      4.37954         0.000275      0.000359     -0.000786
      7.10612     12.24631      6.41327         0.000008      0.000074     -0.000088
      3.79090      4.93514      9.52181        -0.000085      0.000229      0.000099
      6.58420      6.38042      0.89417        -0.000039     -0.000125      0.000085
      7.39055      4.93655      4.37968         0.000077      0.000307      0.000208
     11.33278     14.07580      8.76904        -0.000074     -0.000178      0.000155
     11.87134      6.58528      9.45020         0.000950      0.000052     -0.000160
     12.82745      8.97489      9.36423        -0.000125      0.000447      0.000291
      8.31087      0.51488      0.41808        -0.000060      0.000744     -0.000238
      9.76817      2.88772      3.91830        -0.000063     -0.000073     -0.000025
     12.09454     10.73719      6.14552        -0.000009     -0.000071      0.000005
      1.59901      3.64653      0.91636         0.000086     -0.000588      0.000294
      0.77399      1.12522      0.85604        -0.001050     -0.000157      0.000368
      6.77549      6.59294      6.27031        -0.000395     -0.000041     -0.000382
      6.14922      9.80469      3.83252        -0.000053     -0.000035      0.000039
      4.35866      6.93902      7.87113        -0.000083      0.000071      0.000154
      5.24217      8.92897      9.63699        -0.000015      0.000073     -0.000210
      3.36382      1.61428     -0.00737        -0.000062      0.000048      0.000121
      8.72381      9.03079      8.08796        -0.000119      0.000349     -0.000309
      9.18206      5.61342      6.15391        -0.000035     -0.000154      0.000059
     13.88646     10.90729      9.22086         0.000146      0.000502     -0.000407
     15.28233     15.04914      9.08784        -0.001226     -0.000966      0.000602
     10.25469      5.63770      0.44139         0.000096      0.000060     -0.000166
     11.72641      8.27294      3.68962        -0.000084      0.000023      0.000040
      3.82398      4.56486      4.09530         0.000095      0.000009     -0.000002
      4.08903      7.08110      9.81181        -0.000314      0.000321      0.000317
     12.15989      5.18528     10.22448        -0.000546     -0.001161      0.000372
     13.84883      9.76641     10.25388         0.001702      0.000597      0.001439
      7.93012      6.11316      5.29662        -0.000519     -0.001782     -0.000991
      5.01110      7.16253      3.33729        -0.000163      0.000306     -0.000711
      4.76706      3.88474      1.24247         0.000011     -0.000220      0.000266
      6.92809     12.02199      9.37271         0.000192     -0.000235     -0.000104
      4.91856      4.11706      6.88245         0.000032     -0.000726     -0.000135
     10.83067     11.12523      8.82528         0.000261      0.000192     -0.000341
     11.48480      7.76148      6.73058         0.000114      0.000145     -0.000529
     12.86828     10.92051      3.22460        -0.000248      0.000282     -0.000196
      8.41142      3.44789      1.37951        -0.000370      0.000967      0.000543
      2.65514      1.85503      3.44829         0.000093      0.000027     -0.000117
      7.15316      9.63485      0.92188        -0.000349      0.000464     -0.000061
      5.64579      9.40482      6.81114         0.000406      0.000094      0.000078
      8.47498      6.08342      9.17947         0.000040     -0.000404      0.000217
     13.65422     13.37031      6.71055         0.000199      0.000044     -0.000080
      9.16729     10.21611      4.91810        -0.000067      0.000134      0.000448
     10.87799      5.54298      3.30163         0.000029      0.000059     -0.000089
     11.00152      8.64573      0.63618         0.000094      0.000121      0.000025
 -----------------------------------------------------------------------------------
    total drift:                                0.005211     -0.003871     -0.003279
```

Strain 5 is ε₅ = 1.5%.

```
point 1
DAV:  34    -0.581516052404E+03   -0.12721E-05   -0.21463E-06  5115   0.126E-02
   1 F= -.58151605E+03 E0= -.58151605E+03  d E =-.268192E-24  mag=     1.0000
  in kB      -2.24659    -2.62384    -2.47977    -0.14395    -0.12333    -2.44187
  largest force 135.4 meV/Å
point 2
DAV:   9    -0.581525035796E+03    0.86736E-06   -0.22190E-05  7785   0.448E-02
   1 F= -.58152504E+03 E0= -.58152504E+03  d E =-.248132E-17  mag=     1.0000
  in kB      -2.32749    -2.45065    -2.49171     0.07857    -0.16748    -0.48781
  largest force 17.5 meV/Å
point 3
DAV:   8    -0.581525306085E+03    0.40796E-06   -0.60598E-06  6075   0.318E-02
   1 F= -.58152531E+03 E0= -.58152531E+03  d E =-.302789E-15  mag=     1.0000
  in kB      -2.39763    -2.45663    -2.57047     0.06821    -0.15563    -0.50795
  largest force 37.8 meV/Å
point 4
DAV:   7    -0.581525604633E+03    0.25104E-06   -0.11538E-05  7140   0.279E-02
   1 F= -.58152560E+03 E0= -.58152560E+03  d E =-.203689E-13  mag=     1.0000
  in kB      -2.34250    -2.40718    -2.56861     0.02720    -0.12814    -0.61444
  largest force 17.6 meV/Å
point 5
DAV:  14    -0.581525727236E+03   -0.52682E-07   -0.99116E-07  3300   0.987E-03
   1 F= -.58152573E+03 E0= -.58152573E+03  d E =-.453266E-12  mag=     1.0000
  in kB      -2.28899    -2.38349    -2.55300     0.03974    -0.13880    -0.61642
  largest force 4.5 meV/Å
point 6
DAV:  14    -0.581525773285E+03   -0.29169E-07   -0.24379E-07  3165   0.687E-03
   1 F= -.58152577E+03 E0= -.58152577E+03  d E =-.567941E-12  mag=     1.0000
  in kB      -2.28621    -2.36075    -2.53902     0.03012    -0.14286    -0.57621
  largest force 3.7 meV/Å
point 7
DAV:  14    -0.581525786680E+03   -0.26463E-07   -0.19451E-07  3270   0.537E-03
   1 F= -.58152579E+03 E0= -.58152579E+03  d E =-.500126E-12  mag=     1.0000
  in kB      -2.25779    -2.35883    -2.53652     0.03464    -0.15061    -0.57754
  largest force 3.0 meV/Å
point 8
DAV:  14    -0.581525786752E+03   -0.18572E-07   -0.16800E-07  3180   0.329E-03
   1 F= -.58152579E+03 E0= -.58152579E+03  d E =-.499773E-12  mag=     1.0000
  in kB      -2.27301    -2.37172    -2.55081     0.03398    -0.15072    -0.57811
  largest force 4.1 meV/Å
```

The last point's cell, positions and forces are:

```
  volume of cell :     1110.04
      direct lattice vectors                 reciprocal lattice vectors
     9.791053400  0.108271200 -0.008673200     0.102542596 -0.037501348 -0.006950796
     3.942325800 10.779188000  0.003199700    -0.001068787  0.093175140 -0.043393636
     2.525293000  4.947577300 10.561276900     0.000084534 -0.000059026  0.094692959

 POSITION                                       TOTAL-FORCE (eV/Angst)
 -----------------------------------------------------------------------------------
      4.09438      9.60605      0.62810        -0.001796      0.000570      0.000391
      2.53317      5.65422      0.72862         0.000495      0.000766      0.000509
      9.63510     11.58475      2.19929         0.000003     -0.000192     -0.000267
      8.46207      7.35506      4.48445        -0.000092     -0.000453     -0.000266
      7.16004     12.30770      6.54047        -0.000245     -0.000099     -0.000243
      3.86807      5.01964      9.58084         0.000370     -0.000113      0.000813
      6.57224      6.40460      0.98608         0.000093      0.000039     -0.000078
      7.44221      4.97505      4.54183        -0.000004     -0.000327     -0.000869
     11.39782     14.14701      8.95494         0.000002     -0.000728      0.000692
     11.94311      6.66606      9.60232        -0.002389      0.000591      0.000439
     12.88899      9.05526      9.53112        -0.000597     -0.000547     -0.000651
      8.31044      0.50258      0.49968         0.001161     -0.000954      0.000941
      9.79027      2.88573      4.01198         0.000286     -0.000282     -0.000121
     12.13109     10.78134      6.30956        -0.000268      0.000088     -0.000164
      1.58630      3.64169      0.94884         0.000135     -0.000119      0.000150
      0.77257      1.11261      0.86778        -0.000382      0.000004      0.000693
      6.84696      6.66526      6.40875        -0.000225      0.000824      0.000029
      6.19141      9.82406      3.94976         0.000131     -0.000258     -0.000287
      4.41369      7.02351      7.94502         0.000564      0.000031      0.000344
      5.30184      9.01360      9.72750         0.000580     -0.000100     -0.002178
      3.35654      1.62259      0.01393         0.000240     -0.000187      0.000330
      8.76658      9.10860      8.26559         0.000725     -0.000580      0.000135
      9.25174      5.68013      6.27871         0.000591     -0.000505      0.000552
     13.94557     10.99316      9.39614        -0.000065     -0.000074     -0.000056
     15.35897     15.13330      9.32071         0.000070      0.000425     -0.000228
     10.23787      5.63328      0.56353         0.000441     -0.000174     -0.000251
     11.76396      8.27165      3.84818        -0.000039     -0.000120      0.000032
      3.87147      4.56296      4.12944         0.000235     -0.000305     -0.000287
      4.15859      7.16317      9.88898        -0.001781      0.000137     -0.001547
     12.23685      5.25927     10.35894         0.002643      0.002769      0.001431
     13.90975      9.84566     10.42304         0.000211     -0.000351      0.000411
      7.98962      6.16996      5.43059        -0.001946      0.001466      0.000725
      5.06147      7.16768      3.45651         0.000156     -0.000440     -0.000146
      4.77162      3.90793      1.23440         0.000179     -0.000037     -0.000202
      6.99368     12.11274      9.50078        -0.000272     -0.000059     -0.000405
      4.96661      4.18246      6.94023         0.000021     -0.000555     -0.000765
     10.89285     11.19454      8.99482        -0.000186      0.000070     -0.000118
     11.53242      7.81812      6.89139        -0.000835      0.000053     -0.000293
     12.92319     10.91044      3.40221         0.000537     -0.000116     -0.000068
      8.40572      3.43903      1.50144        -0.000144      0.000489      0.000434
      2.69225      1.87328      3.45925         0.000191     -0.000047      0.000042
      7.15013      9.63993      1.03648         0.000274     -0.000472      0.000445
      5.70842      9.48328      6.92265         0.000129     -0.000272     -0.000323
      8.56180      6.14083      9.30737         0.000379     -0.000031     -0.000085
     13.69563     13.41174      6.91018         0.000298      0.000036     -0.000375
      9.21437     10.26006      5.05752        -0.000079      0.000666     -0.000246
     10.91112      5.54043      3.42512         0.000203     -0.000234      0.000650
     10.99601      8.64116      0.80227         0.000003     -0.000295      0.000330
 -----------------------------------------------------------------------------------
    total drift:                               -0.003548      0.002166      0.005132
```

Strain 5 reversed is ε₅ = −1.5%.

```
point 1
DAV:  35    -0.581516232306E+03   -0.88301E-06   -0.59083E-06  5055   0.167E-02
   1 F= -.58151623E+03 E0= -.58151623E+03  d E =-.858521E-20  mag=     1.0000
  in kB      -2.76718    -2.38427    -2.62819     0.09912     0.10570     2.42683
  largest force 134.2 meV/Å
point 2
DAV:  11    -0.581524825147E+03   -0.18064E-05   -0.73354E-06  4890   0.240E-02
   1 F= -.58152483E+03 E0= -.58152483E+03  d E =-.107754E-19  mag=     1.0000
  in kB      -2.83300    -2.51443    -2.61505    -0.12700     0.13879     0.46746
  largest force 33.4 meV/Å
point 3
DAV:  11    -0.581524998432E+03   -0.96162E-06   -0.42701E-06  5355   0.164E-02
   1 F= -.58152500E+03 E0= -.58152500E+03  d E =-.142705E-16  mag=     1.0000
  in kB      -2.68305    -2.65990    -2.62761    -0.10824     0.15344     0.53436
  largest force 49.5 meV/Å
point 4
DAV:   7    -0.581525876652E+03   -0.12151E-05   -0.28098E-06  5085   0.294E-02
   1 F= -.58152588E+03 E0= -.58152588E+03  d E =-.287368E-16  mag=     1.0000
  in kB      -2.80614    -2.68368    -2.69266    -0.11664     0.10963     0.66735
  largest force 10.4 meV/Å
point 5
DAV:  14    -0.581526033147E+03   -0.38470E-06   -0.12225E-06  3240   0.118E-02
   1 F= -.58152603E+03 E0= -.58152603E+03  d E =-.474752E-16  mag=     1.0000
  in kB      -2.86042    -2.66622    -2.63515    -0.09533     0.12017     0.61442
  largest force 8.7 meV/Å
point 6
DAV:  14    -0.581526163159E+03   -0.21109E-06   -0.10498E-06  3495   0.107E-02
   1 F= -.58152616E+03 E0= -.58152616E+03  d E =-.539786E-16  mag=     1.0000
  in kB      -2.87413    -2.72399    -2.63498    -0.08769     0.11982     0.55402
  largest force 11.7 meV/Å
point 7
DAV:  14    -0.581526274216E+03   -0.14263E-06   -0.66029E-07  3375   0.102E-02
   1 F= -.58152627E+03 E0= -.58152627E+03  d E =-.528519E-16  mag=     1.0000
  in kB      -2.90459    -2.76997    -2.63541    -0.08599     0.12051     0.53446
  largest force 8.1 meV/Å
point 8
DAV:  14    -0.581526149843E+03   -0.25818E-06   -0.16426E-06  3405   0.123E-02
   1 F= -.58152615E+03 E0= -.58152615E+03  d E =-.500597E-16  mag=     1.0000
  in kB      -3.00969    -2.86565    -2.62831    -0.06980     0.12329     0.49084
  largest force 34.2 meV/Å
point 9
DAV:  14    -0.581526415016E+03   -0.34601E-07   -0.55146E-07  3165   0.921E-03
   1 F= -.58152642E+03 E0= -.58152642E+03  d E =-.528857E-16  mag=     1.0000
  in kB      -2.95829    -2.79808    -2.61483    -0.06586     0.12581     0.53134
  largest force 18.6 meV/Å
point 10
DAV:  14    -0.581526446618E+03   -0.12060E-07   -0.31863E-07  3120   0.870E-03
   1 F= -.58152645E+03 E0= -.58152645E+03  d E =-.389141E-16  mag=     1.0000
  in kB      -2.99852    -2.78879    -2.62045    -0.04430     0.13586     0.51688
  largest force 7.7 meV/Å
point 11
DAV:  14    -0.581526491625E+03    0.76398E-10   -0.20966E-07  3285   0.526E-03
   1 F= -.58152649E+03 E0= -.58152649E+03  d E =-.325566E-16  mag=     1.0000
  in kB      -2.99663    -2.78601    -2.61813    -0.04511     0.13462     0.51453
  largest force 2.2 meV/Å
point 12
DAV:  14    -0.581526491566E+03    0.21748E-07   -0.93007E-08  3135   0.265E-03
   1 F= -.58152649E+03 E0= -.58152649E+03  d E =-.324405E-16  mag=     1.0000
  in kB      -2.99907    -2.78776    -2.61986    -0.04504     0.13477     0.51435
  largest force 3.2 meV/Å
```

The last point's cell, positions and forces are:

```
  volume of cell :     1110.04
      direct lattice vectors                 reciprocal lattice vectors
     9.792285000  0.108271200 -0.155548200     0.102449865 -0.037501349 -0.005413352
     3.942721400 10.779188000 -0.055938100    -0.001719848  0.093175140 -0.043414552
     2.367149000  4.947577300 10.524583500     0.001505018 -0.000059026  0.094704882

 POSITION                                       TOTAL-FORCE (eV/Angst)
 -----------------------------------------------------------------------------------
      4.10567      9.60799      0.58298         0.000091     -0.000156     -0.000397
      2.55932      5.65907      0.72167        -0.000248     -0.000276     -0.000464
      9.63524     11.58122      2.09082         0.000003      0.000134     -0.000207
      8.33674      7.34109      4.32218        -0.000146      0.000326     -0.000043
      7.05932     12.29781      6.46175        -0.000106      0.000052     -0.000171
      3.74042      5.01331      9.55872        -0.000165     -0.000432     -0.000135
      6.61169      6.36187      0.89241        -0.000214      0.000124      0.000032
      7.31623      4.95834      4.39015         0.000045      0.000065      0.000212
     11.25736     14.15120      8.78938         0.000028      0.000187     -0.000064
     11.82313      6.66048      9.40748        -0.000249     -0.000254     -0.000340
     12.77967      9.05246      9.32046        -0.000241     -0.000361      0.000138
      8.32187      0.50759      0.33061        -0.000552     -0.000110      0.000013
      9.71354      2.91256      3.84967        -0.000065      0.000002     -0.000120
     12.04934     10.77755      6.12834        -0.000130     -0.000039     -0.000023
      1.60456      3.64935      0.94046         0.000118      0.000077     -0.000169
      0.78190      1.11841      0.87228         0.000452     -0.000785     -0.000324
      6.70867      6.66528      6.23915        -0.000159     -0.000014      0.000576
      6.10588      9.82344      3.86634        -0.000033      0.000090     -0.000220
      4.33797      7.00668      7.92562        -0.000280     -0.000033     -0.000117
      5.19237      9.00933      9.69066         0.000162      0.000064      0.000273
      3.37724      1.61836      0.04627        -0.000062      0.000088     -0.000297
      8.69711      9.07520      8.06189        -0.000139      0.000126     -0.000037
      9.11524      5.68163      6.13560         0.000008      0.000190      0.000408
     13.83373     10.98613      9.18920         0.000182      0.000298     -0.000155
     15.23737     15.12517      9.07608         0.000431     -0.000137      0.000127
     10.26700      5.63723      0.37671        -0.000345      0.000378      0.000373
     11.67949      8.29181      3.65939        -0.000140      0.000165     -0.000208
      3.75655      4.61124      4.11201        -0.000200      0.000077     -0.000176
      4.03565      7.15880      9.85881         0.001229      0.000304      0.000344
     12.10239      5.25760     10.17584        -0.000473      0.000002      0.000812
     13.78962      9.84559     10.22235         0.002945     -0.000422      0.001251
      7.85889      6.16076      5.27172        -0.001135     -0.000936     -0.001129
      4.95173      7.20132      3.30561         0.000269      0.000641      0.000670
      4.77357      3.88168      1.31698        -0.000178      0.000268      0.000430
      6.86590     12.09533      9.41841         0.000011     -0.000201      0.000028
      4.83990      4.18969      6.89649         0.000071      0.000036     -0.000407
     10.76062     11.19807      8.79077         0.000282     -0.000977     -0.001142
     11.44906      7.78987      6.69919         0.000104     -0.000310      0.000115
     12.81118     10.94393      3.20317        -0.000182     -0.000237      0.000037
      8.41111      3.44838      1.26794        -0.000266      0.000217     -0.000495
      2.59393      1.87904      3.45529         0.000261      0.000118      0.000775
      7.17910      9.62883      0.98186        -0.000042      0.001251      0.001336
      5.58113      9.47309      6.84389        -0.000033     -0.000012     -0.000766
      8.36458      6.17581      9.16305        -0.000096      0.000188      0.000085
     13.57221     13.43415      6.69724         0.000310     -0.000007      0.000212
      9.11533     10.23578      4.93196        -0.000304      0.000033     -0.000109
     10.80534      5.57314      3.24737        -0.000529      0.000423     -0.000338
     11.01633      8.64048      0.58948        -0.000293     -0.000229     -0.000195
 -----------------------------------------------------------------------------------
    total drift:                               -0.002190     -0.000230      0.001756
```

Strain 6 is ε₆ = 1.5%.

```
point 1
DAV:  35    -0.581516207157E+03   -0.63539E-06   -0.22929E-05  5070   0.225E-02
   1 F= -.58151621E+03 E0= -.58151621E+03  d E =-.461134E-14  mag=     1.0000
  in kB      -2.34767    -3.16978    -2.63749    -2.40577    -0.11779    -0.12679
  largest force 111.9 meV/Å
point 2
DAV:  11    -0.581524225969E+03   -0.22617E-06   -0.10702E-06  4185   0.204E-02
   1 F= -.58152423E+03 E0= -.58152423E+03  d E =-.384471E-15  mag=     1.0000
  in kB      -2.54052    -3.12099    -2.52597    -0.61965    -0.06899     0.10300
  largest force 21.3 meV/Å
point 3
DAV:   9    -0.581524691867E+03    0.21621E-06   -0.19740E-05  7725   0.408E-02
   1 F= -.58152469E+03 E0= -.58152469E+03  d E =-.206872E-15  mag=     1.0000
  in kB      -2.51736    -3.03522    -2.46587    -0.77503     0.01390     0.10066
  largest force 16.4 meV/Å
point 4
DAV:   8    -0.581524768369E+03    0.91143E-06   -0.28213E-06  4425   0.267E-02
   1 F= -.58152477E+03 E0= -.58152477E+03  d E =-.577782E-15  mag=     1.0000
  in kB      -2.56579    -3.11488    -2.52305    -0.80066    -0.02118     0.08658
  largest force 17.2 meV/Å
point 5
DAV:  14    -0.581524820440E+03   -0.15843E-07   -0.69271E-07  3345   0.761E-03
   1 F= -.58152482E+03 E0= -.58152482E+03  d E =-.293859E-15  mag=     1.0000
  in kB      -2.56885    -3.13490    -2.49885    -0.76222    -0.02572     0.07324
  largest force 5.9 meV/Å
point 6
DAV:  14    -0.581524860602E+03   -0.24385E-07   -0.24577E-07  3300   0.670E-03
   1 F= -.58152486E+03 E0= -.58152486E+03  d E =-.284925E-15  mag=     1.0000
  in kB      -2.57538    -3.12563    -2.48936    -0.75466    -0.00882     0.06577
  largest force 4.8 meV/Å
point 7
DAV:  14    -0.581524884591E+03    0.19162E-06   -0.53170E-07  3330   0.118E-02
   1 F= -.58152488E+03 E0= -.58152488E+03  d E =-.235474E-15  mag=     1.0000
  in kB      -2.54546    -3.10281    -2.45448    -0.76120    -0.00688     0.06155
  largest force 4.6 meV/Å
point 8
DAV:  14    -0.581524889767E+03    0.38734E-07   -0.78559E-07  3255   0.950E-03
   1 F= -.58152489E+03 E0= -.58152489E+03  d E =-.207189E-15  mag=     1.0000
  in kB      -2.57865    -3.13550    -2.47768    -0.76598    -0.00653     0.05852
  largest force 3.6 meV/Å
point 9
DAV:  14    -0.581524897007E+03   -0.19212E-07   -0.14814E-07  3315   0.506E-03
   1 F= -.58152490E+03 E0= -.58152490E+03  d E =-.174061E-15  mag=     1.0000
  in kB      -2.59356    -3.14182    -2.47006    -0.76223    -0.00905     0.04701
  largest force 3.9 meV/Å
point 10
DAV:  14    -0.581524896973E+03    0.61882E-07   -0.46805E-07  3105   0.418E-03
   1 F= -.58152490E+03 E0= -.58152490E+03  d E =-.173306E-15  mag=     1.0000
  in kB      -2.59430    -3.14322    -2.47006    -0.76194    -0.00864     0.04661
  largest force 4.4 meV/Å
```

The last point's cell, positions and forces are:

```
  volume of cell :     1110.04
      direct lattice vectors                 reciprocal lattice vectors
     9.792481200  0.181708700 -0.082110700     0.102777507 -0.038272180 -0.006181726
     4.023367500 10.808756900 -0.026369200    -0.002093170  0.093190839 -0.043401653
     2.483327800  4.965924000 10.542930200     0.000795219 -0.000064990  0.094693594

 POSITION                                       TOTAL-FORCE (eV/Angst)
 -----------------------------------------------------------------------------------
      4.17993      9.64694      0.59575        -0.000146      0.000659      0.000315
      2.58326      5.67032      0.71888        -0.000308     -0.000211     -0.000066
      9.70824     11.61501      2.15149        -0.000228     -0.000228      0.000010
      8.42574      7.40318      4.40739        -0.000133      0.000221     -0.000009
      7.19372     12.35230      6.50280        -0.000187     -0.000050     -0.000099
      3.85165      5.04949      9.56946        -0.000076      0.000261      0.000224
      6.62805      6.40327      0.94371        -0.000343      0.000015     -0.000103
      7.43633      5.01019      4.48827        -0.000115      0.000228      0.000010
     11.44775     14.24140      8.87059        -0.000064     -0.000142      0.000300
     11.93867      6.77575      9.50688        -0.000143      0.000533      0.000641
     12.90564      9.16114      9.42176        -0.000108      0.000259     -0.000185
      8.32277      0.59634      0.40694         0.000189      0.000251      0.000342
      9.76904      2.98303      3.91832        -0.000271     -0.000110     -0.000057
     12.16726     10.86781      6.21569        -0.000279      0.000015     -0.000063
      1.62164      3.66352      0.94452         0.000000     -0.000221     -0.000122
      0.78649      1.12518      0.87100        -0.000501     -0.000381      0.000143
      6.83363      6.70580      6.34643        -0.000195      0.000076     -0.000028
      6.20605      9.86441      3.90699        -0.000103     -0.000081     -0.000077
      4.44774      7.04242      7.94323        -0.000070      0.000058     -0.000117
      5.31711      9.03507      9.71051        -0.000236     -0.000407     -0.000046
      3.37691      1.62972      0.05694        -0.000209     -0.000388      0.000101
      8.80650      9.16650      8.16542        -0.000449     -0.000139      0.000075
      9.25077      5.75252      6.20873         0.000184     -0.000031      0.000150
     13.97051     11.09277      9.28571        -0.000442      0.000113     -0.000321
     15.42449     15.27283      9.18746         0.000515      0.000372     -0.000034
     10.29214      5.73448      0.46207        -0.000585      0.000677     -0.000204
     11.78202      8.37384      3.74754        -0.000164      0.000015     -0.000189
      3.84864      4.60822      4.12273        -0.000059      0.000076     -0.000138
      4.15506      7.19039      9.87978         0.001037      0.000320      0.000297
     12.21564      5.36593     10.26323         0.000818     -0.000872     -0.000892
     13.92245      9.95216     10.31879         0.004202      0.000992      0.000685
      7.97696      6.21717      5.36428        -0.001748     -0.001261     -0.000733
      5.06000      7.21583      3.39169         0.000090      0.000973      0.000431
      4.79384      3.90692      1.29296         0.000436      0.000833     -0.000614
      7.01377     12.13567      9.45875        -0.000380     -0.002490      0.000237
      4.93702      4.20953      6.91902         0.000655     -0.000464     -0.000018
     10.90481     11.29277      8.88105         0.000374      0.000408     -0.000974
     11.56102      7.87857      6.79607         0.000044     -0.000316     -0.000005
     12.92307     11.04201      3.29598        -0.000223      0.000223     -0.000234
      8.43937      3.54968      1.37013        -0.000267     -0.000780     -0.000543
      2.65058      1.88426      3.45294        -0.000230     -0.000480      0.000034
      7.23577      9.66277      1.01272         0.000790      0.000518      0.000964
      5.70533      9.51737      6.88373         0.000433      0.000146      0.000620
      8.50097      6.23045      9.22939        -0.000138     -0.000258     -0.000066
     13.73211     13.52118      6.79014        -0.000145     -0.000382     -0.000491
      9.23229     10.29595      4.99647        -0.000220      0.000813     -0.000257
     10.89718      5.64758      3.33006        -0.000212     -0.000190      0.001216
     11.08988      8.74934      0.68715        -0.000791      0.000828     -0.000108
 -----------------------------------------------------------------------------------
    total drift:                                0.010053     -0.002735      0.002264
```

Strain 6 reversed is ε₆ = −1.5%.

```
point 1
DAV:  34    -0.581516825684E+03   -0.19771E-05   -0.13332E-05  6000   0.214E-02
   1 F= -.58151683E+03 E0= -.58151683E+03  d E =-.204484E-16  mag=     1.0000
  in kB      -2.68164    -1.75498    -2.49811     2.39589     0.10000     0.12053
  largest force 108.4 meV/Å
point 2
DAV:  11    -0.581525000367E+03   -0.55260E-06   -0.23101E-06  4560   0.210E-02
   1 F= -.58152500E+03 E0= -.58152500E+03  d E =-.677709E-14  mag=     1.0000
  in kB      -2.58045    -1.88599    -2.62207     0.66526     0.01771    -0.08482
  largest force 13.6 meV/Å
point 3
DAV:   8    -0.581525366546E+03    0.14770E-05   -0.50573E-06  5580   0.354E-02
   1 F= -.58152537E+03 E0= -.58152537E+03  d E =-.837733E-14  mag=     1.0000
  in kB      -2.62208    -2.00318    -2.75797     0.70259    -0.03584    -0.10371
  largest force 19.3 meV/Å
point 4
DAV:   7    -0.581525564299E+03   -0.46944E-06   -0.88440E-06  6855   0.190E-02
   1 F= -.58152556E+03 E0= -.58152556E+03  d E =-.201269E-13  mag=     1.0000
  in kB      -2.57845    -1.95322    -2.72309     0.75187    -0.03423    -0.07968
  largest force 7.2 meV/Å
point 5
DAV:  14    -0.581525655486E+03   -0.39181E-07   -0.33537E-07  3180   0.769E-03
   1 F= -.58152566E+03 E0= -.58152566E+03  d E =-.154965E-13  mag=     1.0000
  in kB      -2.56436    -1.93493    -2.71001     0.72880    -0.01483    -0.06323
  largest force 6.1 meV/Å
point 6
DAV:  14    -0.581525688410E+03   -0.17696E-06   -0.99083E-07  3510   0.691E-03
   1 F= -.58152569E+03 E0= -.58152569E+03  d E =-.285323E-13  mag=     1.0000
  in kB      -2.54968    -1.93765    -2.71961     0.68778    -0.00982    -0.06445
  largest force 9.6 meV/Å
point 7
DAV:  14    -0.581525721057E+03   -0.10165E-06   -0.23487E-07  3225   0.548E-03
   1 F= -.58152572E+03 E0= -.58152572E+03  d E =-.476097E-13  mag=     1.0000
  in kB      -2.52504    -1.90846    -2.71382     0.67483    -0.01298    -0.06012
  largest force 9.4 meV/Å
point 8
DAV:  14    -0.581525732621E+03   -0.16920E-06   -0.80814E-07  3240   0.794E-03
   1 F= -.58152573E+03 E0= -.58152573E+03  d E =-.308109E-13  mag=     1.0000
  in kB      -2.53470    -1.93354    -2.72613     0.68663    -0.02078    -0.06148
  largest force 5.5 meV/Å
point 9
DAV:  14    -0.581525736803E+03   -0.85613E-07   -0.39551E-07  3330   0.827E-03
   1 F= -.58152574E+03 E0= -.58152574E+03  d E =-.388412E-13  mag=     1.0000
  in kB      -2.52847    -1.92850    -2.72898     0.68444    -0.02050    -0.05463
  largest force 6.7 meV/Å
point 10
DAV:  14    -0.581525741053E+03   -0.89680E-07   -0.51565E-07  3495   0.768E-03
   1 F= -.58152574E+03 E0= -.58152574E+03  d E =-.545712E-13  mag=     1.0000
  in kB      -2.52241    -1.91654    -2.72423     0.68349    -0.01891    -0.04914
  largest force 2.2 meV/Å
point 11
DAV:  14    -0.581525741551E+03   -0.37773E-07   -0.14082E-07  3015   0.321E-03
   1 F= -.58152574E+03 E0= -.58152574E+03  d E =-.545610E-13  mag=     1.0000
  in kB      -2.52298    -1.91777    -2.72547     0.68358    -0.01843    -0.04899
  largest force 1.4 meV/Å
```

The last point's cell, positions and forces are:

```
  volume of cell :     1110.04
      direct lattice vectors                 reciprocal lattice vectors
     9.790857200  0.034833700 -0.082110700     0.102214954 -0.036734736 -0.006181727
     3.861679700 10.749619100 -0.026369200    -0.000695464  0.093169924 -0.043401652
     2.409114200  4.929230600 10.542930200     0.000794333 -0.000053069  0.094693594

 POSITION                                       TOTAL-FORCE (eV/Angst)
 -----------------------------------------------------------------------------------
      4.01189      9.56864      0.61893         0.000053      0.000543      0.000309
      2.50671      5.64102      0.72763         0.000317      0.000215      0.000413
      9.55500     11.54722      2.13743         0.000271      0.000061     -0.000063
      8.41115      7.29367      4.39856         0.000260     -0.000014     -0.000149
      7.02230     12.25782      6.49749         0.000081      0.000063     -0.000208
      3.74191      4.98266      9.56645        -0.000091     -0.000063     -0.000044
      6.54777      6.37370      0.92894         0.000221      0.000180      0.000036
      7.34989      4.92794      4.42688         0.000051     -0.000033     -0.000138
     11.20292     14.05591      8.87659         0.000061      0.000149     -0.000352
     11.81451      6.55282      9.50904        -0.000161     -0.000112      0.000206
     12.75055      8.94644      9.43537         0.000061     -0.000330      0.000279
      8.30364      0.41723      0.43686         0.000602     -0.000576      0.000382
      9.74759      2.81135      3.95190         0.000188      0.000101     -0.000137
     11.99956     10.69824      6.22429         0.000171     -0.000024     -0.000116
      1.56865      3.62484      0.94381        -0.000067      0.000239     -0.000126
      0.76573      1.10607      0.87012        -0.000256     -0.000540      0.000664
      6.73841      6.62830      6.28188         0.000255     -0.000175     -0.000317
      6.09582      9.78124      3.90938         0.000174      0.000053     -0.000080
      4.28925      6.98815      7.92216         0.000121      0.000024     -0.000038
      5.16501      8.98764      9.69998        -0.000346      0.000193      0.000253
      3.35129      1.60889     -0.01409        -0.000037      0.000229     -0.000031
      8.64150      9.02144      8.17119        -0.000076      0.000065     -0.000111
      9.12858      5.60331      6.20773        -0.000367      0.000338     -0.000360
     13.79757     10.88638      9.30144         0.000021      0.000135     -0.000055
     15.15476     14.98865      9.22016        -0.000511      0.000449     -0.000164
     10.20941      5.53485      0.48601         0.000503     -0.000350      0.000120
     11.68086      8.18217      3.76797         0.000221     -0.000055      0.000038
      3.80698      4.55048      4.10563        -0.000100      0.000109     -0.000032
      4.02867      7.13121      9.86435        -0.000853     -0.000438     -0.000651
     12.11355      5.15294     10.27713        -0.001042     -0.000452     -0.000546
     13.76977      9.73799     10.32713        -0.001285     -0.000605      0.000285
      7.89557      6.11399      5.32826         0.000360     -0.000101      0.001348
      4.96463      7.14644      3.36989        -0.000306     -0.000142      0.000365
      4.75161      3.88104      1.23279         0.000047     -0.000100      0.000681
      6.83583     12.07924      9.45812         0.000532      0.000859      0.000487
      4.87735      4.16774      6.91488         0.000613      0.000061     -0.000444
     10.74033     11.09966      8.91123        -0.000025      0.000143      0.000637
     11.40845      7.73936      6.79994        -0.000091      0.000133     -0.000464
     12.81801     10.80960      3.31654        -0.000185      0.000023     -0.000143
      8.37974      3.34119      1.42028         0.000249      0.000219     -0.000110
      2.64515      1.86526      3.45357        -0.000388      0.000254     -0.000439
      7.08695      9.60817      0.99985        -0.000184     -0.000118     -0.000070
      5.58238      9.43635      6.88119         0.000358     -0.000232     -0.000598
      8.43255      6.08148      9.24006         0.000426     -0.000132      0.000163
     13.53388     13.32098      6.82383        -0.000086      0.000362     -0.000125
      9.09413     10.20885      4.99626        -0.000145     -0.000455     -0.000009
     10.84628      5.45752      3.34961         0.000055      0.000083     -0.000760
     10.91491      8.53124      0.71689         0.000329     -0.000236      0.000213
 -----------------------------------------------------------------------------------
    total drift:                               -0.001180      0.002205     -0.000130
```

### From the stresses to their changes

With a finite basis, VASP's normal stresses carry an offset, which its energies don't, and which falls as one over the volume. It can be read from any strain that changes the volume, provided that both its cells settled and stayed in the same state. Between the two signs, Simpson's rule gives the work per volume as (σ₊ + 4σ₀ + σ₋)·ε/3, and the excess of that over the rise in energy per volume, divided by the change in relative volume, is the offset.

| strain | work (MPa) | rise in energy (MPa) | change in relative volume | offset (GPa) |
| --- | --- | --- | --- | --- |
| 1 | 5.11 | -0.09 | 0.020 | 0.260 |
| 2 | 5.07 | -0.10 | 0.020 | 0.259 |
| 3 | 5.15 | 0.01 | 0.020 | 0.257 |

Their median, 0.259 GPa, times the unstrained volume over the cell's own, is taken off every normal stress from here on. The values span 0.003 GPa. That leaves the unstrained cell with a stress of -0.002 -0.005 0.002 0.001 0.000 0.001 GPa.

Strain 1. Less the offset, the relaxed stress is 0.185 0.057 0.089 -0.013 -0.019 0.007 GPa, and the opposite strain's -0.194 -0.064 -0.090 0.013 0.032 -0.004. Half their difference is 0.190 0.060 0.090 -0.013 -0.026 0.005 GPa. From the first points, with the atoms clamped, it is 0.411 0.100 0.112 0.008 -0.017 -0.012 GPa. The atoms relaxed away from where the strain put them. Taking half the difference between the two signs, the root mean square and the largest shift of each element are, in mÅ: H 33.1 and 70.2; Sc 22.4 and 22.4; Fe 14.7 and 14.7; Co 9.8 and 9.8; Ga 30.9 and 30.9; Cs 32.8 and 59.2.

Strain 2. Less the offset, the relaxed stress is 0.059 0.220 0.061 0.003 -0.010 0.042 GPa, and the opposite strain's -0.060 -0.229 -0.062 0.002 0.017 -0.043. Half their difference is 0.060 0.224 0.061 0.001 -0.014 0.043 GPa. From the first points, with the atoms clamped, it is 0.101 0.464 0.112 -0.015 0.008 0.047 GPa. The atoms relaxed away from where the strain put them. Taking half the difference between the two signs, the root mean square and the largest shift of each element are, in mÅ: H 29.6 and 75.9; Sc 17.2 and 17.2; Fe 14.4 and 14.4; Co 21.5 and 21.5; Ga 40.4 and 40.4; Cs 24.2 and 45.7.

Strain 3. Less the offset, the relaxed stress is 0.082 0.056 0.196 -0.002 -0.002 -0.006 GPa, and the opposite strain's -0.093 -0.068 -0.210 0.005 0.004 0.009. Half their difference is 0.088 0.062 0.203 -0.003 -0.003 -0.007 GPa. From the first points, with the atoms clamped, it is 0.114 0.114 0.373 -0.002 -0.004 0.004 GPa. The atoms relaxed away from where the strain put them. Taking half the difference between the two signs, the root mean square and the largest shift of each element are, in mÅ: H 16.5 and 48.9; Sc 6.5 and 6.5; Fe 3.9 and 3.9; Co 6.0 and 6.0; Ga 13.2 and 13.2; Cs 17.1 and 30.1.

Strain 4. Less the offset, the relaxed stress is -0.021 -0.005 -0.006 0.089 0.015 -0.001 GPa, and the opposite strain's 0.016 -0.006 0.006 -0.091 -0.012 0.002. Half their difference is -0.018 0.000 -0.006 0.090 0.014 -0.001 GPa. From the first points, with the atoms clamped, it is 0.013 -0.023 -0.003 0.260 0.012 0.011 GPa. The atoms relaxed away from where the strain put them. Taking half the difference between the two signs, the root mean square and the largest shift of each element are, in mÅ: H 19.4 and 51.2; Sc 9.0 and 9.0; Fe 7.9 and 7.9; Co 7.3 and 7.3; Ga 17.2 and 17.2; Cs 16.2 and 23.0.

Strain 5. Less the offset, the relaxed stress is -0.031 -0.021 -0.003 0.015 0.058 -0.003 GPa, and the opposite strain's 0.041 0.020 0.003 -0.013 -0.051 0.005. Half their difference is -0.036 -0.021 -0.003 0.014 0.055 -0.004 GPa. From the first points, with the atoms clamped, it is -0.026 0.012 -0.007 0.011 0.243 0.012 GPa. The atoms relaxed away from where the strain put them. Taking half the difference between the two signs, the root mean square and the largest shift of each element are, in mÅ: H 26.1 and 48.1; Sc 20.1 and 20.1; Fe 9.8 and 9.8; Co 17.7 and 17.7; Ga 32.4 and 32.4; Cs 35.9 and 78.9.

Strain 6. Less the offset, the relaxed stress is 0.001 0.056 -0.012 0.001 -0.005 0.076 GPa, and the opposite strain's -0.006 -0.067 0.014 0.002 0.005 -0.068. Half their difference is 0.004 0.061 -0.013 0.000 -0.005 0.072 GPa. From the first points, with the atoms clamped, it is -0.017 0.071 0.007 0.011 0.012 0.240 GPa. The atoms relaxed away from where the strain put them. Taking half the difference between the two signs, the root mean square and the largest shift of each element are, in mÅ: H 25.3 and 48.7; Sc 12.3 and 12.3; Fe 20.4 and 20.4; Co 5.8 and 5.8; Ga 20.4 and 20.4; Cs 26.9 and 48.4.

### Checks

The energies give a second estimate of each strain's stiffness, ε·Cε/|ε|², which owes nothing to the stresses. It can be much noisier, since the number of plane waves changes in steps with the cell, and so is only a check against gross errors. The sag is the work done on a cell, by the trapezoid rule, less its rise in energy, as a mean over the two signs. It is near zero if the response is linear, and large if the atoms or electrons fell into another state.

| strain | stiffness from the stresses (GPa) | from the energies (GPa) | mean sag (meV/atom) | largest shift of an atom (mÅ) | largest stress that the fit misses (GPa) |
| --- | --- | --- | --- | --- | --- |
| 1 | 19.0 | 18.2 | 0.006 | 84.5 | 0.002 |
| 2 | 22.4 | 21.4 | 0.008 | 99.9 | 0.001 |
| 3 | 20.3 | 20.3 | 0.000 | 52.4 | 0.001 |
| 4 | 6.0 | 6.0 | 0.000 | 51.9 | 0.000 |
| 5 | 3.6 | 3.2 | 0.006 | 91.5 | 0.001 |
| 6 | 4.8 | 4.3 | 0.008 | 55.0 | 0.001 |

To test the k-mesh, strain 1's relaxed cells were calculated again on a 3×3×3 mesh, without relaxing further. Less the offset, the stress came out, in GPa, as:

```
strain 1          0.1855 0.0569 0.0897 -0.0129 -0.0187 0.0068
strain 1 reversed -0.1940 -0.0647 -0.0903 0.0132 0.0325 -0.0031
```

Divided by the strain's smallest component, 1%, the change in half their difference moves a constant by at most 0.05 GPa.

To test the strain's size, strain 6 was repeated at half of it.

For ε₆ = 0.75%, the points were:

```
point 1
DAV:  36    -0.581525553297E+03    0.10081E-05   -0.10829E-05  5160   0.189E-02
   1 F= -.58152555E+03 E0= -.58152555E+03  d E =-.245473E-15  mag=     1.0000
  in kB      -2.46050    -2.87875    -2.63104    -1.21134    -0.06311    -0.06688
  largest force 55.5 meV/Å
point 2
DAV:   8    -0.581527590553E+03    0.17623E-05   -0.59260E-06  5925   0.355E-02
   1 F= -.58152759E+03 E0= -.58152759E+03  d E =-.302829E-15  mag=     1.0000
  in kB      -2.59426    -2.87488    -2.60629    -0.30875    -0.03773     0.05423
  largest force 10.3 meV/Å
point 3
DAV:   7    -0.581527676514E+03    0.43426E-06   -0.31608E-06  5475   0.231E-02
   1 F= -.58152768E+03 E0= -.58152768E+03  d E =-.852895E-15  mag=     1.0000
  in kB      -2.61827    -2.88517    -2.61694    -0.37948    -0.01021     0.04226
  largest force 13.4 meV/Å
point 4
DAV:   6    -0.581527715083E+03   -0.11509E-05   -0.14433E-05  8415   0.249E-02
   1 F= -.58152772E+03 E0= -.58152772E+03  d E =-.681595E-15  mag=     1.0000
  in kB      -2.65822    -2.91913    -2.63318    -0.42080    -0.00169     0.02509
  largest force 4.8 meV/Å
point 5
DAV:  14    -0.581527729061E+03   -0.43863E-07   -0.51667E-07  3345   0.786E-03
   1 F= -.58152773E+03 E0= -.58152773E+03  d E =-.852115E-15  mag=     1.0000
  in kB      -2.57133    -2.83862    -2.54615    -0.40614    -0.00283     0.02399
  largest force 6.2 meV/Å
point 6
DAV:  14    -0.581527745725E+03   -0.30584E-07   -0.40700E-07  3225   0.771E-03
   1 F= -.58152775E+03 E0= -.58152775E+03  d E =-.146218E-14  mag=     1.0000
  in kB      -2.56585    -2.83418    -2.54388    -0.36924    -0.01474     0.03077
  largest force 4.9 meV/Å
point 7
DAV:  14    -0.581527751944E+03   -0.17564E-07   -0.20370E-07  3300   0.705E-03
   1 F= -.58152775E+03 E0= -.58152775E+03  d E =-.123158E-14  mag=     1.0000
  in kB      -2.57593    -2.84346    -2.53970    -0.36318    -0.01179     0.02968
  largest force 5.3 meV/Å
point 8
DAV:  14    -0.581527750774E+03    0.94406E-08   -0.30904E-07  3180   0.679E-03
   1 F= -.58152775E+03 E0= -.58152775E+03  d E =-.131587E-14  mag=     1.0000
  in kB      -2.57972    -2.83924    -2.53997    -0.37765    -0.00467     0.02678
  largest force 5.3 meV/Å
point 9
DAV:  14    -0.581527755192E+03   -0.95788E-08   -0.19877E-07  3165   0.603E-03
   1 F= -.58152776E+03 E0= -.58152776E+03  d E =-.116436E-14  mag=     1.0000
  in kB      -2.57557    -2.84397    -2.53800    -0.38157    -0.00516     0.01949
  largest force 3.8 meV/Å
point 10
DAV:  14    -0.581527755210E+03    0.87130E-08   -0.28728E-08  3090   0.218E-03
   1 F= -.58152776E+03 E0= -.58152776E+03  d E =-.116163E-14  mag=     1.0000
  in kB      -2.57575    -2.84410    -2.53851    -0.38160    -0.00549     0.01959
  largest force 3.0 meV/Å
```

For ε₆ = −0.75%, the points were:

```
point 1
DAV:  35    -0.581525979194E+03   -0.13902E-05   -0.19229E-05  4920   0.230E-02
   1 F= -.58152598E+03 E0= -.58152598E+03  d E =-.166823E-16  mag=     1.0000
  in kB      -2.64095    -2.14581    -2.55712     1.18669     0.04153     0.05864
  largest force 54.8 meV/Å
point 2
DAV:   8    -0.581527975452E+03    0.11266E-05   -0.59261E-06  5625   0.326E-02
   1 F= -.58152798E+03 E0= -.58152798E+03  d E =-.200830E-14  mag=     1.0000
  in kB      -2.53570    -2.20498    -2.59636     0.30966    -0.00444    -0.04477
  largest force 10.6 meV/Å
point 3
DAV:   7    -0.581527955124E+03   -0.49185E-07   -0.27008E-06  5100   0.205E-02
   1 F= -.58152796E+03 E0= -.58152796E+03  d E =-.194526E-14  mag=     1.0000
  in kB      -2.58234    -2.24705    -2.68683     0.34224    -0.02250    -0.05743
  largest force 18.1 meV/Å
point 4
DAV:   7    -0.581528102521E+03   -0.35754E-07   -0.15516E-06  4665   0.148E-02
   1 F= -.58152810E+03 E0= -.58152810E+03  d E =-.628142E-14  mag=     1.0000
  in kB      -2.57362    -2.26680    -2.69876     0.39720    -0.02334    -0.03099
  largest force 5.1 meV/Å
point 5
DAV:  14    -0.581528128016E+03   -0.34295E-07   -0.26801E-07  3270   0.696E-03
   1 F= -.58152813E+03 E0= -.58152813E+03  d E =-.117052E-13  mag=     1.0000
  in kB      -2.55915    -2.23687    -2.65174     0.37201    -0.01374    -0.03747
  largest force 5.8 meV/Å
point 6
DAV:  14    -0.581528168294E+03   -0.25244E-07   -0.22053E-07  3240   0.644E-03
   1 F= -.58152817E+03 E0= -.58152817E+03  d E =-.110459E-13  mag=     1.0000
  in kB      -2.54529    -2.24654    -2.66953     0.34492    -0.01789    -0.04022
  largest force 4.5 meV/Å
point 7
DAV:  14    -0.581528185319E+03   -0.27158E-07   -0.17914E-07  3165   0.511E-03
   1 F= -.58152819E+03 E0= -.58152819E+03  d E =-.129689E-13  mag=     1.0000
  in kB      -2.53050    -2.24455    -2.66942     0.33528    -0.01951    -0.04243
  largest force 7.0 meV/Å
point 8
DAV:  14    -0.581528194246E+03   -0.96232E-07   -0.41443E-07  3195   0.744E-03
   1 F= -.58152819E+03 E0= -.58152819E+03  d E =-.143330E-13  mag=     1.0000
  in kB      -2.54183    -2.26795    -2.68385     0.33507    -0.02220    -0.04059
  largest force 3.6 meV/Å
point 9
DAV:  14    -0.581528199602E+03   -0.44329E-07   -0.17481E-07  3240   0.588E-03
   1 F= -.58152820E+03 E0= -.58152820E+03  d E =-.183032E-13  mag=     1.0000
  in kB      -2.54126    -2.26627    -2.67673     0.33854    -0.02017    -0.03895
  largest force 2.1 meV/Å
point 10
DAV:  14    -0.581528199705E+03   -0.21428E-08   -0.21403E-08  3105   0.203E-03
   1 F= -.58152820E+03 E0= -.58152820E+03  d E =-.184050E-13  mag=     1.0000
  in kB      -2.53782    -2.26322    -2.67309     0.33844    -0.02003    -0.03841
  largest force 1.2 meV/Å
```

Less the offset, the relaxed stress is -0.001 0.026 -0.005 0.001 -0.002 0.038 GPa, and the opposite strain's -0.005 -0.032 0.009 0.002 0.004 -0.034. Half their difference is 0.002 0.029 -0.007 -0.001 -0.003 0.036 GPa. Doubled, that is 0.004 0.058 -0.013 -0.001 -0.006 0.072 GPa, against the whole strain's 0.004 0.061 -0.013 0.000 -0.005 0.072. The difference has a part of 0.0012 GPa that is common to the three normal stresses, and at most 0.0020 GPa besides. The first is read as noise in the pressure, which any strain would have, and over a normal strain of 1% it is 0.12 GPa in a constant. The second holds noise as well as any curvature, and over the whole strain's smallest component, 1.5%, it is 0.13 GPa.

### The tensor

A least-squares fit of a tensor with the crystal's symmetry to all these stresses has 15 to spare. It leaves at most 0.19 GPa unexplained in a constant, and a standard deviation of 0.09 GPa. With the atoms relaxed it is, in GPa:

```
    19.0      6.0      8.9     -1.2     -2.5      0.3
     6.0     22.4      6.2      0.0     -1.4      4.1
     8.9      6.2     20.3     -0.4     -0.2     -0.8
    -1.2      0.0     -0.4      6.0      0.9     -0.1
    -2.5     -1.4     -0.2      0.9      3.6     -0.3
     0.3      4.1     -0.8     -0.1     -0.3      4.8
```

With the atoms clamped it is:

```
    41.1     10.1     11.3      0.9     -1.7     -1.1
    10.1     46.4     11.3     -1.5      0.8      4.7
    11.3     11.3     37.3     -0.2     -0.5      0.5
     0.9     -1.5     -0.2     17.4      0.8      0.7
    -1.7      0.8     -0.5      0.8     16.2      0.8
    -1.1      4.7      0.5      0.7      0.8     16.0
```

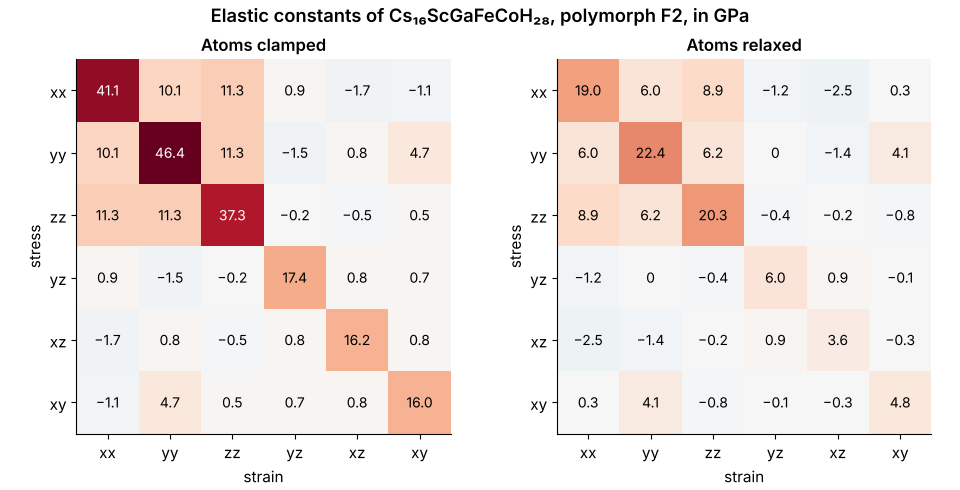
The elastic constants of polymorph F2 in GPa, with the atoms carried along by the strain (left) and after they relax (right). The atoms' own relaxation lowers the six diagonal constants by 46 to 78%.

The error bar of a constant is taken as the root of the summed squares of the fit's scatter, the change with the mesh and the change with the size of the strain, which is √(0.09² + 0.05² + 0.13²) = 0.16 GPa. A constant with an index of 1, 2 or 3 also has the noise in the pressure, which makes √(0.16² + 0.12²) = 0.20 GPa. It covers those alone, as far as the runs here test them. It leaves out the cutoff, the Fourier grids, the limit on forces, the stress left in the unstrained cell, the functional's error and the effect of temperature.

A crystal is mechanically stable if every strain costs energy, which needs all six eigenvalues to be positive in Kelvin's form, where each shear's row and column is multiplied by √2. They are 5.5, 6.6, 10.4, 13.6, 19.1 and 35.4 GPa. It is mechanically stable, since the tensor's least eigenvalue is 5.5 GPa, for a strain in the proportions ε₁ = 0.25, ε₂ = 0.13, ε₃ = −0.21, ε₄ = −0.22, ε₅ = 1, ε₆ = −0.25. This tests uniform strains only. The atoms relax within each strained cell's own size and symmetry, so an unstable vibration need not show.

### A polycrystal's moduli

The compliance is the tensor's inverse. In 1/TPa it is:

```
   75.72    -9.63   -29.53     6.96    43.90     0.93
   -9.63    62.90   -17.12    -5.96    13.24   -55.57
  -29.53   -17.12    68.39     1.74   -20.25    27.10
    6.96    -5.96     1.74   174.40   -41.61     4.54
   43.90    13.24   -20.25   -41.61   318.67     1.00
    0.93   -55.57    27.10     4.54     1.00   259.93
```

Voigt's bound gives every grain the same strain. With A = C₁₁ + C₂₂ + C₃₃ = 61.7, B = C₁₂ + C₁₃ + C₂₃ = 21.0 and D = C₄₄ + C₅₅ + C₆₆ = 14.5 GPa, the bulk modulus is (A + 2B)/9 = 11.5 GPa and the shear modulus (A − B + 3D)/15 = 5.6 GPa. Reuss's bound gives every grain the same stress. The same sums of the compliance are A′ = 207.02, B′ = -56.27 and D′ = 753.00 per TPa, so the bulk modulus is 1/(A′ + 2B′) = 10.6 GPa and the shear modulus 15/(4A′ − 4B′ + 3D′) = 4.5 GPa.

Hill's means of the two bounds are K = 11.1 GPa and G = 5.1 GPa. Young's modulus is then 9KG/(3K + G) = 13.2 GPa, and Poisson's ratio (3K − 2G)/(6K + 2G) = 0.301. The universal index of anisotropy comes from the ratios of the bounds, as 5 × 5.603/4.529 + 11.522/10.586 − 6 = 1.27, where an isotropic solid has 0.

Pugh's ratio K/G is 2.18. The larger it is, the more easily the crystal shears for its resistance to compression.

### How it depends on direction

Written with four indices, C_ijkl is the entry of Voigt's matrix, and S_ijkl is that of the compliance above, halved for each of its two pairs of indices that is a shear. Along a unit vector n, Young's modulus is 1/(S_ijkl n_i n_j n_k n_l), and the linear compressibility, by which a pressure shortens that direction, is S_ijkk n_i n_j. The shear modulus and Poisson's ratio also depend on a second direction at right angles, so the table has their ranges. The squares of the three sound speeds are the eigenvalues of C_ijkl n_j n_l over the density. The directions are those of the conventional cell.

| direction | Young's modulus (GPa) | linear compressibility (1/TPa) | shear modulus (GPa) | Poisson's ratio | sound speeds (km/s) |
| --- | --- | --- | --- | --- | --- |
| [1 0 0] | 13.3 | 35.95 | 3.1 to 3.9 | 0.13 to 0.39 | 0.95, 1.18, 2.34 |
| [0 1 0] | 23.0 | 27.29 | 3.6 to 6.2 | -0.01 to 0.39 | 1.04, 1.35, 2.69 |
| [0 0 1] | 15.0 | 30.24 | 3.0 to 7.1 | 0.12 to 0.43 | 0.91, 1.48, 2.31 |
| [1 1 0] | 13.5 | 22.81 | 4.3 to 7.8 | 0.12 to 0.57 | 1.15, 1.50, 2.49 |
| [1 −1 0] | 8.4 | 47.79 | 4.1 to 7.4 | 0.23 to 0.37 | 1.14, 1.46, 2.06 |
| [1 0 1] | 8.9 | 41.94 | 5.2 to 6.4 | 0.15 to 0.48 | 1.28, 1.46, 2.06 |
| [1 0 −1] | 10.2 | 18.48 | 3.9 to 6.8 | 0.16 to 0.65 | 1.09, 1.40, 2.27 |
| [0 1 1] | 16.9 | 32.62 | 3.4 to 7.7 | 0.13 to 0.32 | 0.99, 1.48, 2.46 |
| [0 1 −1] | 14.3 | 18.57 | 3.1 to 7.8 | 0.25 to 0.49 | 0.99, 1.51, 2.41 |
| [1 1 1] | 11.3 | 33.20 | 5.3 to 7.1 | 0.19 to 0.43 | 1.30, 1.42, 2.35 |
| [1 1 −1] | 12.6 | 7.05 | 4.9 to 5.7 | 0.18 to 0.73 | 1.21, 1.41, 2.50 |
| [1 −1 1] | 9.4 | 49.37 | 3.9 to 4.5 | 0.01 to 0.53 | 1.07, 1.20, 2.13 |
| [1 −1 −1] | 12.9 | 33.37 | 3.9 to 5.8 | 0.24 to 0.33 | 1.07, 1.44, 2.31 |

Over all directions, given as Cartesian unit vectors, Young's modulus runs from 7.7 GPa along (-0.64, 0.72, -0.26) to 23.1 GPa along (0.33, 0.94, -0.05), and the linear compressibility runs from 6.39 per TPa along (-0.59, -0.31, 0.74) to 55.46 per TPa along (0.76, -0.51, 0.40). The shear modulus runs from 2.8 to 8.3 GPa, and Poisson's ratio from -0.05 to 0.74. For some directions of pull it widens sideways, with a negative Poisson's ratio.

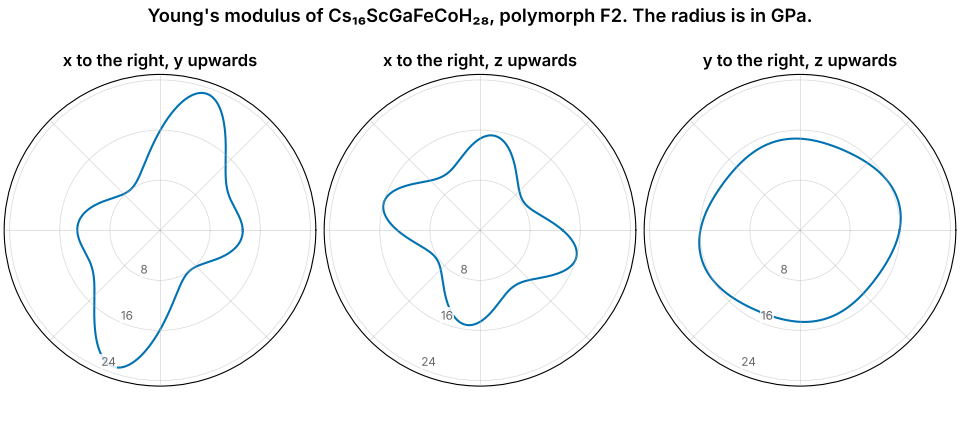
Young's modulus of polymorph F2 along each direction in the three Cartesian planes. An isotropic solid would give three equal circles. Over all directions, in these planes or not, it runs from 7.7 to 23.1 GPa.

### Sound and the Debye temperature

With the standard atomic masses, the cell's 2384.17 u in 1110.10 Å³ make a density ρ of 3.566 g/cm³. In a polycrystal the longitudinal speed is √((K + 4G/3)/ρ) = 2.235 km/s and the transverse √(G/ρ) = 1.192 km/s. With these as v_l and v_t, Debye's mean speed is v = [(2/v_t³ + 1/v_l³)/3]^(−1/3) = 1.331 km/s. Averaging the single crystal's own 1/v³ over directions gives 1.299 km/s instead. With 48 atoms in the cell, Debye's wave number is k_D = (6π² N/V)^(1/3) = 1.3681 per Å, and the Debye temperature is ħ k_D v/k_B = 139 K. It governs the lattice's heat capacity at low temperatures, and ignores the optical branches.

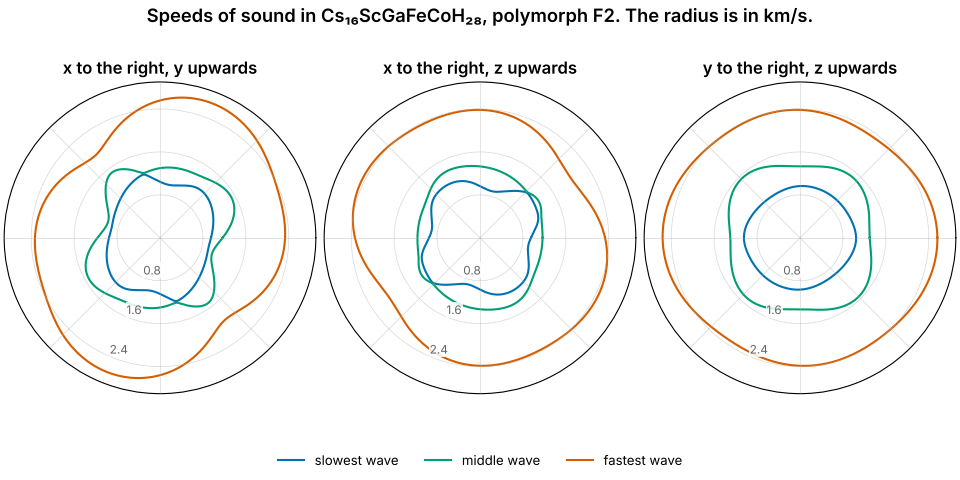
The phase speeds of the three sound waves of polymorph F2 along each direction in the three Cartesian planes. In these planes the slowest falls to 0.90 km/s, and the fastest reaches 2.69 km/s.

For error bars, the working above was repeated on 1,000 tensors. In each, every independent constant was shifted by a Gaussian draw with a standard deviation of 0.16 GPa. The noise in the pressure, 0.12 GPa, was drawn once for all the constants whose indices are both at most 3, and separately for each that has one such index. Half the range that holds the middle 68% of the results gives K = 11.1 ± 0.1 GPa, G = 5.1 ± 0.1 GPa, a Young's modulus of 13.2 ± 0.2 GPa, a Poisson's ratio of 0.301 ± 0.004, a longitudinal speed of 2.23 ± 0.01 km/s, a transverse speed of 1.19 ± 0.01 km/s and a Debye temperature of 139 ± 1 K. These leave out the uncertainty of Hill's mean itself, which the bounds put within ±0.5 GPa for K and ±0.5 GPa for G.

### Films

A film that is held to a substrate has an equal strain e in its plane and no stress on its faces. Its energy per volume is M e², where M is the plane's biaxial modulus, and its strain along the normal is proportional to e. The tensor gives these for the low-index planes:

| plane | biaxial modulus (GPa) | normal strain over e | energy at a misfit of 2% (meV/atom) |
| --- | --- | --- | --- |
| (1 0 0) | 22.7 | -0.83 | 1.3 |
| (0 1 0) | 20.6 | -0.77 | 1.2 |
| (0 0 1) | 19.4 | -0.73 | 1.1 |
| (1 1 0) | 16.3 | -0.75 | 0.9 |
| (1 0 1) | 22.1 | -1.00 | 1.3 |
| (1 0 −1) | 16.1 | -0.91 | 0.9 |
| (1 −1 0) | 16.9 | -1.29 | 1.0 |
| (0 1 1) | 23.8 | -0.70 | 1.4 |
| (0 1 −1) | 17.9 | -0.77 | 1.0 |
| (1 1 1) | 16.4 | -1.11 | 0.9 |
| (1 1 −1) | 14.0 | -0.88 | 0.8 |
| (1 −1 1) | 19.3 | -1.09 | 1.1 |
| (1 −1 −1) | 17.2 | -1.17 | 1.0 |

### How far to trust it

These are the constants of a perfect crystal at 0 K without vibrations. Warming usually softens a crystal, and pores soften a polycrystal much more. No error bar here covers the functional's own error. The cell has no centre of inversion, so a strain may polarise it. These constants are at zero electric field, and the sound speeds leave out the stiffening that such a polarisation would bring.

## Compression and biaxial strain of Cs16ScGaFeCoH28, polymorph F2

The elastic constants hold for small strains. These calculations go further, to see how the crystal stiffens under pressure, which of its bonds give way, and what it would cost to hold it to a substrate. They also follow its gap.

This polymorph has several orderings, and the values are for one of them: F2-1, 48 atoms in P1, standing for 64% of the weight at 300 K.

### The set-up

The settings and the unstrained structure are those of the elastic constants: VASP with plane waves up to 600 eV and r²SCAN+rVV10 with a Hubbard U of 1.5 eV on Fe's d shell (fitted to HSE06's moment), in a cell of 48 atoms with a 2×2×2 k-mesh. There is no spin–orbit coupling. The spins are in the lowest collinear order that was found for this structure. Normal stresses first have the finite basis's offset taken off, which the strained cells put at 0.259 GPa, with tension positive, times the unstrained volume over the cell's own. The unstrained cell keeps a stress of -0.002 -0.005 0.002 0.001 0.000 0.001 GPa, with tension positive and in the order xx, yy, zz, yz, xz, xy. All pressures, stresses and energies here are counted from the unstrained cell's. A gap is the least over the k-mesh and the two k-points at which an earlier k-mesh had its band edges, so an edge that moved elsewhere, or to another k-point that was equivalent before the strain, would be missed. That earlier run had no U, so the true gap may be smaller even at rest. The k-points are in the calculated cell's reciprocal vectors. A relaxation starts from a guess in the open learned potential PET-OMat, as far as that stays near the start, and DFT takes it to forces under 10 meV/Å, or 20 after eight points. One that doesn't get there may end by repeating its best geometry. For each point the listings have VASP's last cycle, its energy in eV and its stress, and then the largest force. The stress is in kbar, in the order xx, yy, zz, xy, yz, zx, and is positive in compression, so a tenth of the mean of the first three is a pressure in GPa. The unstrained cell's last point was:

```
DAV:  14    -0.581528671135E+03   -0.14952E-08   -0.40385E-08  2850   0.260E-03
   1 F= -.58152867E+03 E0= -.58152867E+03  d E =-.611099E-14  mag=     1.0000
  in kB      -2.56311    -2.53294    -2.60164    -0.01111    -0.00917    -0.00224
```

The levels, in eV, are:

```
on the mesh  k = 0.0000 0.0000 0.5000  spin 2  highest filled 1.3847  lowest empty 3.6264
at an edge   k = 0.0000 0.0000 0.0000  spin 1  highest filled 1.0499  lowest empty 3.7081
at an edge   k = 0.0000 0.0000 0.5000  spin 1  highest filled 1.0865  lowest empty 3.6997
at an edge   k = 0.0000 0.0000 0.0000  spin 2  highest filled 1.3846  lowest empty 3.6531
at an edge   k = 0.0000 0.0000 0.5000  spin 2  highest filled 1.3847  lowest empty 3.6264
```

The gap is 3.6264 − 1.3847 = 2.2417 eV.

### Under pressure

At each pressure the cell and the atoms relax to the least enthalpy, E + PV. The cell keeps its atoms and whatever symmetry it has, so a transition that needs a larger or less symmetric one would not show. Space groups are those found within 0.01 Å.

At a target of 0.75 GPa the points were:

```
point 1
DAV:  36    -0.581373729311E+03   -0.52691E-06   -0.35575E-06  5145   0.131E-02
   1 F= -.58137373E+03 E0= -.58137373E+03  d E =-.156764E-47  mag=     1.0000
  in kB       3.53615     4.41405     3.41833    -0.56831     0.06842    -0.16007
  largest force 115.5 meV/Å
point 2
DAV:  13    -0.581369215808E+03   -0.48013E-06   -0.83920E-06  6120   0.173E-02
   1 F= -.58136922E+03 E0= -.58136922E+03  d E =-.191413E-44  mag=     1.0000
  in kB       4.63232     4.89700     4.47998    -0.17515     0.14880     0.12502
  largest force 45.7 meV/Å
point 3
DAV:  13    -0.581369243908E+03    0.30882E-06   -0.36800E-06  5220   0.145E-02
   1 F= -.58136924E+03 E0= -.58136924E+03  d E =-.481902E-49  mag=     1.0000
  in kB       4.95888     4.93154     4.96400    -0.06825    -0.08121    -0.05337
  largest force 68.1 meV/Å
point 4
DAV:  22    -0.581377682775E+03   -0.20892E-05   -0.87926E-06  5610   0.172E-02
   1 F= -.58137768E+03 E0= -.58137768E+03  d E =-.130100E-52  mag=     1.0000
  in kB       4.77113     4.90711     4.96227    -0.01033     0.03535    -0.16774
  largest force 27.4 meV/Å
point 5
DAV:  28    -0.581381984776E+03   -0.78882E-07   -0.14985E-05  3930   0.199E-02
   1 F= -.58138198E+03 E0= -.58138198E+03  d E =-.307661E-45  mag=     1.0000
  in kB       4.35760     4.47774     4.66670     0.02215     0.03183    -0.22165
  largest force 59.0 meV/Å
point 6
DAV:  21    -0.581381474373E+03   -0.11684E-05   -0.49794E-06  4845   0.123E-02
   1 F= -.58138147E+03 E0= -.58138147E+03  d E =-.109186E-38  mag=     1.0000
  in kB       4.62381     4.69075     4.65780     0.01744     0.08946     0.02479
  largest force 58.6 meV/Å
point 7
DAV:  11    -0.581373571780E+03    0.19268E-06   -0.15254E-05  7200   0.408E-02
   1 F= -.58137357E+03 E0= -.58137357E+03  d E =-.575864E-37  mag=     1.0000
  in kB       4.79285     5.06623     4.85543    -0.00700     0.08048     0.06130
  largest force 49.7 meV/Å
point 8
DAV:  25    -0.581370937649E+03   -0.15109E-05   -0.11793E-05  5415   0.198E-02
   1 F= -.58137094E+03 E0= -.58137094E+03  d E =-.528285E-35  mag=     1.0000
  in kB       4.81467     4.96512     4.80204    -0.01518    -0.01247     0.06416
  largest force 31.9 meV/Å
point 9
DAV:  10    -0.581374917137E+03    0.12774E-05   -0.34550E-06  4755   0.214E-02
   1 F= -.58137492E+03 E0= -.58137492E+03  d E =-.101856E-34  mag=     1.0000
  in kB       4.81885     4.93163     4.78785    -0.00706    -0.04022    -0.05796
  largest force 23.7 meV/Å
point 10
DAV:  10    -0.581375478262E+03   -0.12496E-05   -0.39979E-06  4530   0.179E-02
   1 F= -.58137548E+03 E0= -.58137548E+03  d E =-.236864E-33  mag=     1.0000
  in kB       4.77628     4.72502     4.67881    -0.00165    -0.02361     0.02606
  largest force 20.1 meV/Å
point 11
DAV:  10    -0.581374855117E+03   -0.49494E-06   -0.23839E-06  3825   0.150E-02
   1 F= -.58137486E+03 E0= -.58137486E+03  d E =-.305243E-33  mag=     1.0000
  in kB       4.74366     4.76040     4.72530    -0.01257     0.01524     0.00028
  largest force 8.9 meV/Å
```

The last point's cell, positions and forces are:

```
  volume of cell :     1034.43
      direct lattice vectors                 reciprocal lattice vectors
     9.370874386  0.103430098 -0.386852746     0.107030807 -0.037856724 -0.002438340
     3.767773389 10.654986273 -0.038982281    -0.002908694  0.094716203 -0.045134749
     2.006391613  5.004487404 10.372718968     0.003980805 -0.001055916  0.096146176

 POSITION                                       TOTAL-FORCE (eV/Angst)
 -----------------------------------------------------------------------------------
      4.01077      9.42428      0.59237        -0.001376     -0.002205      0.000727
      2.53247      5.62923      0.81313        -0.000555     -0.000279     -0.000647
      9.20162     11.60024      2.08179        -0.000842      0.001177     -0.000699
      7.47889      7.39826      4.13087        -0.002262     -0.004978      0.003580
      6.71557     12.15468      6.38640         0.000395      0.000392      0.000357
      3.62940      5.01697      9.56891         0.005334     -0.000807     -0.000482
      6.61763      6.22645      0.94910        -0.000022     -0.000058     -0.000269
      6.54172      4.98896      4.26174         0.003212      0.004480      0.005192
     10.57631     14.06592      8.42962        -0.000215     -0.001084      0.000870
     11.28324      6.57925      8.88407        -0.002640     -0.000527     -0.004371
     12.21272      9.03216      8.83063        -0.000142      0.000211      0.000886
      7.95588      0.39602     -0.19153        -0.001777      0.000113      0.000709
      8.80634      2.99936      3.41491        -0.000026      0.000636     -0.000362
     11.60705     10.58094      5.76180        -0.001474      0.000222     -0.000144
      1.53744      3.65766      0.97153         0.000110      0.000316     -0.001570
      0.71633      1.08776      0.88652         0.001060      0.005658      0.004189
      5.97883      6.68066      6.11443         0.000105      0.000700     -0.000439
      5.64141      9.80593      3.80537        -0.000116     -0.000494     -0.001398
      4.38442      6.93749      8.00637        -0.000572      0.000261      0.000412
      5.01688      8.99923      9.71991        -0.000507      0.000776     -0.000037
      3.29958      1.65016      0.53715         0.000363     -0.000918     -0.000555
      8.36665      8.89934      7.78166         0.000511      0.000023      0.000911
      8.40496      5.75508      5.90078        -0.000422      0.000364     -0.001756
     13.22689     10.96600      8.78939        -0.000205     -0.002045      0.000807
     14.65747     14.89804      8.56094         0.000661     -0.001098     -0.005506
      9.86238      5.57194     -0.03293         0.001885     -0.000431      0.000294
     10.69272      8.32846      3.22654        -0.000144     -0.000038     -0.000665
      2.95251      4.94470      4.36048         0.000950      0.000372     -0.000165
      3.80324      7.16912      9.84486         0.002376     -0.002632      0.001506
      2.09961      5.11587     10.11367         0.002608     -0.002825      0.001280
      3.72579      9.74454     10.22534         0.001993     -0.002629      0.000075
      7.09962      6.20917      5.10808        -0.007473      0.004787      0.000736
      4.32268      7.33963      3.13548        -0.000556     -0.000880      0.001054
      4.67154      3.89648      1.90591         0.000119     -0.001816     -0.001476
      6.56641     11.96525      9.33313         0.000251      0.001507      0.001459
      4.32703      4.18070      6.85593        -0.002635     -0.000076      0.000876
     10.18110     11.17063      8.21553         0.000289      0.000734     -0.002113
     10.99458      7.48377      6.19359         0.000748      0.000479     -0.000795
     12.00911     10.89864      2.82177         0.001280     -0.000558     -0.002197
      7.91876      3.33485      0.47263        -0.002025     -0.000136     -0.000121
      2.14819      1.98281      3.49276         0.000323      0.001564      0.002095
      7.05283      9.46747      1.20938        -0.000889     -0.000135     -0.000525
      5.18731      9.47267      6.75857         0.000612     -0.000296      0.000559
      7.38901      6.28160      8.89413        -0.000094      0.001164      0.000435
     12.87370     13.45840      6.29540         0.000221     -0.000666     -0.000894
      8.60492     10.12182      4.77753         0.002170      0.001644      0.001249
      9.63908      5.67972      2.75856        -0.000677     -0.001366     -0.001725
     10.59300      8.46211      0.15806         0.000074      0.001393     -0.001345
 -----------------------------------------------------------------------------------
    total drift:                                0.010663     -0.001130     -0.004024
```

The levels, in eV, are:

```
on the mesh  k = 0.0000 0.0000 0.0000  spin 2  highest filled 1.6870  lowest empty 3.9826
on the mesh  k = 0.0000 0.0000 0.5000  spin 2  highest filled 1.6856  lowest empty 3.9675
at an edge   k = 0.0000 0.0000 0.0000  spin 1  highest filled 1.4523  lowest empty 4.0441
at an edge   k = 0.0000 0.0000 0.5000  spin 1  highest filled 1.4683  lowest empty 4.0951
at an edge   k = 0.0000 0.0000 0.0000  spin 2  highest filled 1.6870  lowest empty 3.9825
at an edge   k = 0.0000 0.0000 0.5000  spin 2  highest filled 1.6856  lowest empty 3.9675
```

The gap is 3.9675 − 1.6870 = 2.2805 eV.

At a target of 2.00 GPa the points were:

```
point 1
DAV:  35    -0.580874574701E+03   -0.13202E-05   -0.74176E-06  4725   0.185E-02
   1 F= -.58087457E+03 E0= -.58087457E+03  d E =-.527344E-17  mag=     1.0000
  in kB      15.28241    15.90720    14.94476     0.06558     0.04757    -0.42046
  largest force 178.1 meV/Å
point 2
DAV:  21    -0.580787938392E+03   -0.14626E-05   -0.19388E-05  5070   0.205E-02
   1 F= -.58078794E+03 E0= -.58078794E+03  d E =-.171377E-11  mag=     1.0000
  in kB      17.04622    16.99793    17.06055    -0.20488    -0.02003    -0.25441
  largest force 104.9 meV/Å
point 3
DAV:  21    -0.580765215907E+03   -0.21831E-05   -0.29646E-06  4800   0.117E-02
   1 F= -.58076522E+03 E0= -.58076522E+03  d E =-.221471E-15  mag=     1.0000
  in kB      17.24179    17.84134    17.55570    -0.07820     0.10364    -0.10907
  largest force 42.3 meV/Å
point 4
DAV:  27    -0.580770182972E+03   -0.49541E-06   -0.29260E-06  3870   0.120E-02
   1 F= -.58077018E+03 E0= -.58077018E+03  d E =-.641491E-19  mag=     1.0000
  in kB      17.02774    17.85397    17.58593    -0.05043     0.22620    -0.02759
  largest force 72.8 meV/Å
point 5
DAV:  27    -0.580798671847E+03   -0.29099E-06   -0.54631E-06  4005   0.141E-02
   1 F= -.58079867E+03 E0= -.58079867E+03  d E =-.399513E-14  mag=     1.0000
  in kB      16.57847    17.12028    17.31308    -0.09335     0.26352     0.17240
  largest force 86.6 meV/Å
point 6
DAV:  26    -0.580821244231E+03   -0.54644E-06   -0.12155E-06  4140   0.861E-03
   1 F= -.58082124E+03 E0= -.58082124E+03  d E =-.741285E-26  mag=     1.0000
  in kB      16.45320    16.72940    16.91418    -0.17732     0.30722    -0.03441
  largest force 88.7 meV/Å
point 7
DAV:  11    -0.580815062183E+03   -0.21212E-06   -0.19930E-05  7050   0.355E-02
   1 F= -.58081506E+03 E0= -.58081506E+03  d E =-.811199E-23  mag=     1.0000
  in kB      16.89846    16.88164    16.80690    -0.17744     0.19462    -0.05240
  largest force 48.4 meV/Å
point 8
DAV:  19    -0.580780952314E+03   -0.13508E-05   -0.70600E-06  4125   0.164E-02
   1 F= -.58078095E+03 E0= -.58078095E+03  d E =-.462166E-23  mag=     1.0000
  in kB      17.39759    17.12755    17.05933    -0.02295    -0.00592     0.24396
  largest force 47.0 meV/Å
point 9
DAV:  11    -0.580769070187E+03   -0.19905E-05   -0.20875E-05  6555   0.349E-02
   1 F= -.58076907E+03 E0= -.58076907E+03  d E =-.540764E-19  mag=     1.0000
  in kB      17.47337    17.35456    17.16632    -0.07495    -0.11519    -0.06882
  largest force 63.8 meV/Å
point 10
DAV:  18    -0.580756580371E+03   -0.68228E-06   -0.10186E-05  4380   0.193E-02
   1 F= -.58075658E+03 E0= -.58075658E+03  d E =-.981185E-17  mag=     1.0000
  in kB      17.36514    17.17793    17.07638    -0.10012    -0.06183     0.18623
  largest force 47.7 meV/Å
point 11
DAV:  11    -0.580772491921E+03   -0.15487E-05   -0.22627E-06  4695   0.204E-02
   1 F= -.58077249E+03 E0= -.58077249E+03  d E =-.144626E-16  mag=     1.0000
  in kB      16.92389    17.03160    17.06264     0.08975     0.04293    -0.02015
  largest force 46.0 meV/Å
point 12
DAV:  11    -0.580763044269E+03   -0.52003E-06   -0.45664E-06  3990   0.208E-02
   1 F= -.58076304E+03 E0= -.58076304E+03  d E =-.328259E-17  mag=     1.0000
  in kB      17.12439    16.99753    16.93658    -0.05092    -0.05094    -0.06292
  largest force 36.9 meV/Å
point 13
DAV:  10    -0.580754137391E+03   -0.14417E-05   -0.29064E-06  4335   0.224E-02
   1 F= -.58075414E+03 E0= -.58075414E+03  d E =-.308974E-16  mag=     1.0000
  in kB      17.14569    17.11692    17.08340    -0.02557    -0.03786     0.04757
  largest force 14.1 meV/Å
```

The last point's cell, positions and forces are:

```
  volume of cell :      961.27
      direct lattice vectors                 reciprocal lattice vectors
     9.133999759  0.105617581 -0.452724191     0.109877895 -0.038772701 -0.001039073
     3.682416640 10.433488235  0.078602533    -0.003493269  0.097437857 -0.047747319
     1.876909192  5.046654253 10.161379541     0.004922458 -0.002481179  0.098734886

 POSITION                                       TOTAL-FORCE (eV/Angst)
 -----------------------------------------------------------------------------------
      3.94778      9.16101      0.68187         0.000992     -0.001090     -0.000757
      2.51970      5.51643      0.93130        -0.002801     -0.001057     -0.003567
      9.13694     11.22866      1.76397        -0.009369      0.003619      0.001590
      7.24934      7.40348      4.07101        -0.003142     -0.003900      0.006845
      6.61699     12.01073      6.29867        -0.000212      0.000013      0.000567
      3.57825      5.03468      9.40583        -0.003085      0.002644      0.000231
      6.47347      6.02310      1.03565        -0.000941     -0.000989      0.003457
      6.33644      4.99694      4.28441         0.000453      0.003602      0.000324
     10.27122     13.90734      8.25487         0.000794     -0.000100     -0.001299
     10.98749      6.57402      8.59806         0.000543     -0.000787     -0.000854
     11.88775      9.01657      8.59075        -0.000205      0.000773      0.002420
      7.76168      0.35625     -0.37279        -0.001011      0.002208     -0.000745
      8.15392      2.97163      3.25806        -0.003165     -0.000300     -0.002288
     11.29168     10.50141      5.62924        -0.001261      0.000005     -0.002080
      1.47778      3.59011      1.02679         0.003122      0.002241     -0.007434
      0.68496      1.03810      0.89445         0.003236      0.000734     -0.003154
      5.71645      6.72710      6.04687         0.005723     -0.004559     -0.008356
      5.48238      9.65795      3.76217        -0.001165      0.001390      0.000201
      4.24769      6.95324      7.87391         0.001584     -0.000011      0.004094
      4.91878      8.96546      9.63040        -0.000508      0.001562      0.001578
      3.18954      1.61105      0.76816         0.005785     -0.001558      0.006538
      8.11518      8.79692      7.54996        -0.002783      0.002862      0.001693
      8.16203      5.81243      5.89205         0.001957     -0.000829      0.001434
     12.88384     10.93828      8.59752        -0.001176     -0.000866      0.002585
     14.31938     14.69105      8.33874        -0.000428     -0.002250     -0.003759
      9.61965      5.48622     -0.06084         0.001206      0.001040     -0.000466
     10.26770      8.20169      3.13186        -0.001313     -0.001185     -0.001012
      2.71838      4.87921      4.33494        -0.000477      0.000507      0.000556
      3.69393      7.16231      9.71139         0.000352     -0.002845     -0.005298
      2.02089      5.11316      9.87607         0.001044      0.000258      0.006533
      3.60243      9.70928     10.08918        -0.008330     -0.000588      0.002632
      6.86937      6.25465      5.08859        -0.008371      0.002257     -0.004780
      4.13061      7.17209      3.10147         0.002824     -0.001720      0.003828
      4.70101      3.68925      2.15626         0.000568     -0.003166      0.006811
      6.39770     11.82817      9.22159        -0.001551      0.002083      0.002040
      4.14341      4.22738      6.73347         0.001171     -0.000176     -0.004457
      9.85044     11.09979      7.97577        -0.001774     -0.001568     -0.003635
     10.67597      7.44035      6.00225         0.005055     -0.002515     -0.005589
     11.70484     10.63003      2.75156         0.004402     -0.004903      0.005007
      7.65542      3.25554      0.25961        -0.000043     -0.003546      0.000656
      1.83324      2.06993      3.46769         0.010203      0.004425      0.008663
      6.93601      9.16156      1.32272        -0.002010     -0.001643     -0.003657
      5.02973      9.44252      6.65880         0.003713      0.001729      0.000041
      7.02716      6.26188      8.77395        -0.001838      0.010485     -0.004617
     12.49253     13.34692      6.22454         0.000313      0.000225     -0.000564
      8.37592     10.10534      4.63284         0.003212      0.001409      0.000666
      9.21737      5.58877      2.66729        -0.003187     -0.000951      0.000147
     10.33049      8.29812      0.15334         0.001896     -0.002970     -0.002771
 -----------------------------------------------------------------------------------
    total drift:                               -0.010396     -0.002725     -0.005541
```

The levels, in eV, are:

```
on the mesh  k = 0.5000 0.0000 0.5000  spin 2  highest filled 2.0650  lowest empty 4.4026
on the mesh  k = 0.0000 0.0000 0.5000  spin 2  highest filled 2.0629  lowest empty 4.3618
at an edge   k = 0.0000 0.0000 0.0000  spin 1  highest filled 1.9014  lowest empty 4.4691
at an edge   k = 0.0000 0.0000 0.5000  spin 1  highest filled 1.8440  lowest empty 4.5573
at an edge   k = 0.0000 0.0000 0.0000  spin 2  highest filled 2.0645  lowest empty 4.3764
at an edge   k = 0.0000 0.0000 0.5000  spin 2  highest filled 2.0628  lowest empty 4.3616
```

The gap is 4.3616 − 2.0650 = 2.2966 eV.

At a target of 4.00 GPa the points were:

```
point 1
DAV:  34    -0.579547371563E+03   -0.12136E-05   -0.62555E-06  5490   0.170E-02
   1 F= -.57954737E+03 E0= -.57954737E+03  d E =-.386419E-49  mag=     1.0001
  in kB      34.56330    36.03790    33.78236     0.65688    -0.39651    -0.46933
  largest force 279.4 meV/Å
point 2
DAV:  20    -0.579366051742E+03   -0.16016E-05   -0.78347E-06  4515   0.181E-02
   1 F= -.57936605E+03 E0= -.57936605E+03  d E =-.101269E-51  mag=     1.0000
  in kB      36.65070    37.07209    36.81947    -0.12055     0.00927    -0.21403
  largest force 108.4 meV/Å
point 3
DAV:  21    -0.579331163744E+03   -0.94113E-06   -0.19284E-06  4365   0.123E-02
   1 F= -.57933116E+03 E0= -.57933116E+03  d E =-.211885E-60  mag=     1.0000
  in kB      36.82945    37.51516    37.61857    -0.22899     0.34488    -0.22037
  largest force 73.2 meV/Å
point 4
DAV:  27    -0.579358101702E+03   -0.13512E-05   -0.78007E-06  4695   0.172E-02
   1 F= -.57935810E+03 E0= -.57935810E+03  d E =-.184421E-65  mag=     1.0000
  in kB      36.45012    37.18689    37.65434    -0.39883     0.47475    -0.03907
  largest force 82.3 meV/Å
point 5
DAV:  27    -0.579407672869E+03   -0.66833E-06   -0.30759E-06  4095   0.151E-02
   1 F= -.57940767E+03 E0= -.57940767E+03  d E =-.986358E-63  mag=     1.0000
  in kB      36.17125    36.76576    37.37445    -0.40324     0.54445     0.08342
  largest force 120.1 meV/Å
point 6
DAV:  25    -0.579474289658E+03   -0.14753E-05   -0.41718E-06  4890   0.152E-02
   1 F= -.57947429E+03 E0= -.57947429E+03  d E =-.283327E-64  mag=     1.0000
  in kB      36.18922    36.71268    36.32731    -0.31017     0.59829    -0.24775
  largest force 139.3 meV/Å
point 7
DAV:  19    -0.579455516007E+03   -0.18661E-05   -0.99266E-06  4740   0.177E-02
   1 F= -.57945552E+03 E0= -.57945552E+03  d E =-.289752E-68  mag=     1.0000
  in kB      36.64270    36.59666    36.11739    -0.14527     0.49457     0.19167
  largest force 85.0 meV/Å
point 8
DAV:  18    -0.579392896833E+03   -0.79522E-06   -0.16338E-06  4395   0.109E-02
   1 F= -.57939290E+03 E0= -.57939290E+03  d E =-.653465E-70  mag=     1.0000
  in kB      37.08177    36.79739    36.57888    -0.35091     0.42688     0.02645
  largest force 116.0 meV/Å
point 9
DAV:  26    -0.579352096734E+03   -0.10730E-05   -0.34026E-06  4770   0.126E-02
   1 F= -.57935210E+03 E0= -.57935210E+03  d E =-.148671E-71  mag=     1.0000
  in kB      37.35232    36.57290    36.64290    -0.20332     0.35376     0.46024
  largest force 103.8 meV/Å
point 10
DAV:  18    -0.579322221401E+03   -0.40426E-06   -0.10808E-06  4665   0.101E-02
   1 F= -.57932222E+03 E0= -.57932222E+03  d E =-.298937E-66  mag=     1.0000
  in kB      37.43489    36.36065    36.28903    -0.53921    -0.02575     0.61029
  largest force 122.9 meV/Å
point 11
DAV:  25    -0.579302454519E+03   -0.71813E-06   -0.41838E-06  4440   0.139E-02
   1 F= -.57930245E+03 E0= -.57930245E+03  d E =-.290131E-69  mag=     1.0000
  in kB      36.78564    37.31300    37.72210     0.78575     0.44003    -0.57766
  largest force 185.7 meV/Å
point 12
DAV:  23    -0.579332665528E+03   -0.17470E-05   -0.20009E-05  4335   0.240E-02
   1 F= -.57933267E+03 E0= -.57933267E+03  d E =-.171461E-66  mag=     1.0000
  in kB      37.02766    36.71432    36.61915    -0.20322     0.05743     0.36934
  largest force 41.2 meV/Å
point 13
DAV:  20    -0.579335044856E+03   -0.13490E-05   -0.55002E-06  5475   0.147E-02
   1 F= -.57933504E+03 E0= -.57933504E+03  d E =-.105919E-68  mag=     1.0000
  in kB      37.12401    36.94441    36.79115    -0.08141     0.20243     0.06098
  largest force 38.3 meV/Å
point 14
DAV:  13    -0.579337266229E+03   -0.22850E-05   -0.89657E-06  4935   0.222E-02
   1 F= -.57933727E+03 E0= -.57933727E+03  d E =-.885206E-72  mag=     1.0000
  in kB      36.68500    36.91320    37.10724    -0.00010     0.04988    -0.20339
  largest force 56.5 meV/Å
point 15
DAV:  11    -0.579338125963E+03   -0.14853E-05   -0.78646E-06  5625   0.302E-02
   1 F= -.57933813E+03 E0= -.57933813E+03  d E =-.630142E-70  mag=     1.0000
  in kB      36.94162    36.98510    36.85602    -0.05930     0.13348     0.01058
  largest force 44.0 meV/Å
point 16
DAV:   9    -0.579341146161E+03   -0.12453E-05   -0.23858E-06  4245   0.213E-02
   1 F= -.57934115E+03 E0= -.57934115E+03  d E =-.328328E-69  mag=     1.0000
  in kB      36.75082    36.88284    36.79936    -0.07421     0.06297    -0.03216
  largest force 21.9 meV/Å
point 17
DAV:  11    -0.579327092711E+03   -0.54873E-06   -0.11579E-05  5970   0.267E-02
   1 F= -.57932709E+03 E0= -.57932709E+03  d E =-.992853E-71  mag=     1.0000
  in kB      36.91352    37.05888    36.93308    -0.05266     0.05431     0.05960
  largest force 18.5 meV/Å
```

The last point's cell, positions and forces are:

```
  volume of cell :      883.49
      direct lattice vectors                 reciprocal lattice vectors
     8.890061040  0.128703468 -0.477068533     0.113068899 -0.040193459  0.000034321
     3.616821923 10.174716418  0.203101808    -0.004180368  0.100781112 -0.050711466
     1.797740828  5.065725098  9.919141207     0.005523730 -0.003996703  0.101855185

 POSITION                                       TOTAL-FORCE (eV/Angst)
 -----------------------------------------------------------------------------------
      3.89877      8.87642      0.77662         0.001293      0.000194      0.000807
      2.47459      5.38754      1.02233        -0.002031     -0.000104     -0.000442
      9.00023     10.92510      1.68647        -0.000189     -0.000555     -0.005123
      7.12398      7.36818      4.02227        -0.005445     -0.006742      0.012893
      6.55858     11.82833      6.22225         0.002674      0.005099     -0.003218
      3.53386      5.03598      9.18579        -0.000727     -0.000328     -0.000808
      6.23382      5.80696      1.18543         0.003657     -0.000144      0.002764
      6.25109      4.95580      4.29010         0.002853     -0.001305     -0.002539
     10.02852     13.73099      8.11211        -0.001879     -0.002449     -0.001549
     10.69913      6.59472      8.35206         0.005920      0.006244      0.005774
     11.56982      8.97053      8.36233         0.001717      0.001532      0.001696
      9.34285      5.43888      9.44218        -0.000293     -0.002996      0.000965
      7.66915      2.90742      3.17336         0.004299     -0.000084     -0.000016
     11.01210     10.40390      5.52748        -0.000214      0.000222      0.000298
      1.41594      3.50142      1.06775         0.001381     -0.001997      0.003595
      0.67091      0.98826      0.90851        -0.002932     -0.007758     -0.012521
      5.50597      6.72278      5.93158         0.007918     -0.005254     -0.007555
      5.37179      9.44764      3.69797        -0.000282      0.000988      0.003081
      4.10500      6.94878      7.68720         0.009990     -0.004206      0.000045
      4.83973      8.90025      9.48409         0.002954     -0.001344     -0.001019
      3.10152      1.54901      0.94373         0.001344      0.001034      0.009436
      7.86713      8.71055      7.33418         0.001245     -0.000792     -0.001933
      7.98111      5.84524      5.91717         0.000169      0.000563     -0.004503
     12.54350     10.87960      8.39575         0.000285      0.000030     -0.000243
      5.10142     14.35219      8.63071         0.000076      0.002941      0.005227
      9.34038      5.39307     -0.05298         0.001869     -0.000518     -0.000670
      9.86212      8.06187      3.03649         0.000118     -0.001973      0.002221
      2.53096      4.80236      4.30078        -0.000216     -0.003041      0.003644
      3.62741      7.12046      9.53705        -0.010084     -0.001101     -0.011087
      1.96823      5.10802      9.62049        -0.004511      0.005677      0.005331
      3.49991      9.62939      9.90675        -0.005800      0.006806     -0.001466
      6.72332      6.25746      5.06191        -0.004386      0.017103     -0.005503
      4.02106      6.95820      3.08505        -0.002541      0.003392     -0.000173
      4.67673      3.49124      2.37189        -0.000821      0.001267      0.001287
      6.25606     11.64572      9.08760         0.001811      0.000960     -0.003061
      4.02161      4.25478      6.57057        -0.003445     -0.006396     -0.005455
      9.55352     11.00824      7.73746        -0.000788      0.001109      0.001050
     10.40550      7.40789      5.82071         0.000394     -0.001619      0.001849
     11.42584     10.33795      2.75070         0.003432     -0.001749     -0.001928
      7.38945      3.19899      0.19417         0.003539      0.005282      0.000407
      1.64581      2.09151      3.44432         0.006475     -0.004698     -0.005699
      6.83117      8.82640      1.39022         0.001580     -0.003071     -0.005769
      4.91157      9.38143      6.52324         0.000331      0.000553     -0.000918
      6.74115      6.26216      8.59803        -0.010518     -0.001344      0.011346
     12.18975     13.18852      6.18126        -0.005281      0.000283     -0.001223
      8.17651     10.04767      4.48265        -0.000165      0.001750      0.012245
      8.89566      5.47532      2.62340        -0.006084     -0.001364     -0.002359
     10.09757      8.11604      0.17752         0.001311     -0.000097      0.000817
 -----------------------------------------------------------------------------------
    total drift:                               -0.006365      0.002274      0.003884
```

The levels, in eV, are:

```
on the mesh  k = 0.0000 0.0000 0.0000  spin 2  highest filled 2.5424  lowest empty 4.8494
on the mesh  k = 0.0000 0.0000 0.5000  spin 2  highest filled 2.5316  lowest empty 4.8380
at an edge   k = 0.0000 0.0000 0.0000  spin 1  highest filled 2.4973  lowest empty 5.0062
at an edge   k = 0.0000 0.0000 0.5000  spin 1  highest filled 2.4175  lowest empty 5.1083
at an edge   k = 0.0000 0.0000 0.0000  spin 2  highest filled 2.5425  lowest empty 4.8495
at an edge   k = 0.0000 0.0000 0.5000  spin 2  highest filled 2.5317  lowest empty 4.8381
```

The gap is 4.8380 − 2.5425 = 2.2955 eV.

Together, the points are:

| pressure (GPa) | volume (Å³/atom) | energy (meV/atom) | a, b, c (Å) | space group | gap (eV) | cell's moment (μB) | largest atom's moment (μB) | Co–H (Å) | Cs–H (Å) | Fe–H (Å) | Ga–H (Å) | Sc–H (Å) |
| --- | --- | --- | --- | --- | --- | --- | --- | --- | --- | --- | --- | --- |
| 0.000 | 23.127 | 0.00 | 9.7926, 11.4776, 11.9002 | P1 | 2.242 | 1.00 | 0.90 | 1.5521 | 3.1382 | 1.6159 | 1.5893 | 2.0927 |
| 0.750 | 21.551 | 3.20 | 9.3794, 11.3016, 11.6903 | P1 | 2.280 | 1.00 | 0.90 | 1.5506 | 3.1148 | 1.6117 | 1.5858 | 2.0797 |
| 2.008 | 20.026 | 16.14 | 9.1458, 11.0645, 11.4998 | P1 | 2.297 | 1.00 | 0.89 | 1.5471 | 3.0625 | 1.6038 | 1.5807 | 2.0641 |
| 4.020 | 18.406 | 45.87 | 8.9038, 10.8003, 11.2820 | P1 | 2.296 | 1.00 | 0.87 | 1.5414 | 2.9998 | 1.5948 | 1.5753 | 2.0453 |

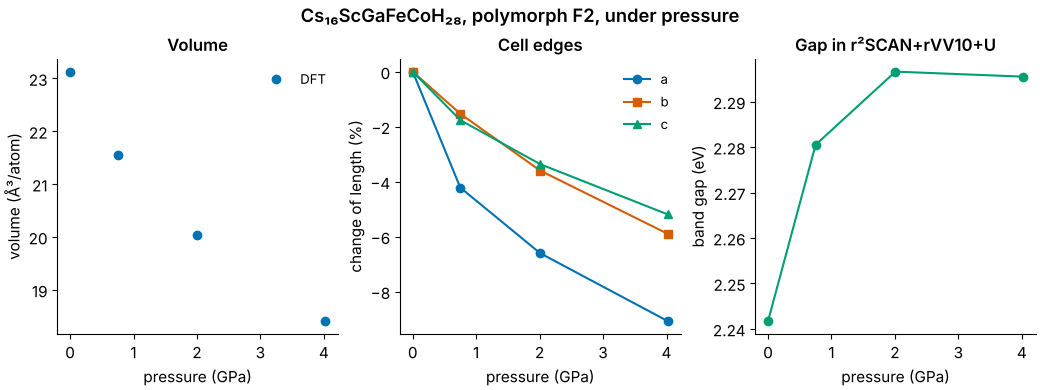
The volume of polymorph F2 against pressure (left), and the change in its cell's edges (middle) and its gap in DFT (right). That is the conventional P1 cell of these runs, whose a, b and c at rest are 9.79, 11.48 and 11.90 Å. At 4.02 GPa the volume is 20.4% smaller than at rest.

### As a strained film

The (0 0 1) planes are the lattice's most widely spaced, with the normal (0.01, 0.00, 1.00), and are the one orientation tried for a film. That plane is stretched or squeezed equally in all directions, as a substrate would hold it, with a positive misfit for a stretch, while the atoms, the thickness and the tilt of the cell's third axis relax. The cell is bulk crystal, with no surface or interface.

At a misfit of -2.0% the points were:

```
point 1
DAV:  37    -0.581369928386E+03    0.69029E-06   -0.65594E-06  5595   0.177E-02
   1 F= -.58136993E+03 E0= -.58136993E+03  d E =-.171732E-18  mag=     1.0000
  in kB       8.61652     9.86963     2.30382     0.75763    -0.16130    -0.24936
  largest force 288.5 meV/Å
point 2
DAV:  13    -0.581451976089E+03   -0.72063E-06   -0.85978E-06  6945   0.272E-02
   1 F= -.58145198E+03 E0= -.58145198E+03  d E =-.116464E-14  mag=     1.0000
  in kB       2.97215     3.96858    -1.92856     0.79545    -0.00589    -0.14939
  largest force 39.9 meV/Å
point 3
DAV:  14    -0.581456125339E+03   -0.22557E-05   -0.63828E-06  4350   0.197E-02
   1 F= -.58145613E+03 E0= -.58145613E+03  d E =-.159077E-14  mag=     1.0000
  in kB       2.13336     2.91170    -2.68879     0.70177    -0.15982    -0.11917
  largest force 74.6 meV/Å
point 4
DAV:  14    -0.581459258837E+03   -0.12789E-05   -0.38821E-06  4920   0.172E-02
   1 F= -.58145926E+03 E0= -.58145926E+03  d E =-.123674E-13  mag=     1.0000
  in kB       0.97091     1.92693    -3.58350     0.69930     0.05740    -0.21415
  largest force 72.2 meV/Å
point 5
DAV:  11    -0.581466418830E+03    0.19561E-05   -0.13327E-05  6270   0.322E-02
   1 F= -.58146642E+03 E0= -.58146642E+03  d E =-.118945E-13  mag=     1.0000
  in kB       1.20170     2.38514    -3.16844     0.74436     0.03847    -0.13086
  largest force 27.1 meV/Å
point 6
DAV:  10    -0.581469090481E+03   -0.12463E-05   -0.14004E-05  7200   0.296E-02
   1 F= -.58146909E+03 E0= -.58146909E+03  d E =-.841928E-15  mag=     1.0000
  in kB       1.29403     2.61095    -2.73117     0.78655    -0.04556    -0.06592
  largest force 27.2 meV/Å
point 7
DAV:  11    -0.581470166259E+03   -0.15694E-05   -0.18205E-05  6135   0.312E-02
   1 F= -.58147017E+03 E0= -.58147017E+03  d E =-.907549E-16  mag=     1.0000
  in kB       1.22425     2.73080    -2.52760     0.78346    -0.01125    -0.03889
  largest force 24.8 meV/Å
point 8
DAV:  14    -0.581471310704E+03   -0.12863E-05   -0.30255E-06  4470   0.122E-02
   1 F= -.58147131E+03 E0= -.58147131E+03  d E =-.640836E-19  mag=     1.0000
  in kB       0.75957     2.62545    -2.62861     0.78302     0.01084    -0.04353
  largest force 20.0 meV/Å
point 9
DAV:  20    -0.581471382237E+03   -0.18330E-05   -0.91468E-06  4530   0.172E-02
   1 F= -.58147138E+03 E0= -.58147138E+03  d E =-.183490E-21  mag=     1.0000
  in kB       0.47210     2.59837    -2.67203     0.77843     0.00738    -0.07004
  largest force 9.0 meV/Å
```

The last point's cell, positions and forces are:

```
  volume of cell :     1081.15
      direct lattice vectors                 reciprocal lattice vectors
     9.594803170  0.106182495 -0.203508175     0.104545295 -0.038264750 -0.004773880
     3.863323165 10.563630190 -0.067537096    -0.001961925  0.095107823 -0.042875416
     2.264628098  4.856290787 10.668776010     0.001981794 -0.000127839  0.093368986

 POSITION                                       TOTAL-FORCE (eV/Angst)
 -----------------------------------------------------------------------------------
      4.02479      9.37299      0.60149        -0.001364      0.002640     -0.002876
      2.55837      5.61159      0.74839        -0.001606     -0.001082     -0.002712
      9.44758     11.41125      2.19209        -0.000264     -0.001148     -0.000847
      7.93467      7.17431      4.25117        -0.000527      0.001497      0.001202
      6.86267     12.05456      6.55486        -0.000152     -0.000025     -0.000335
      3.70287      4.86017      9.75484        -0.003599      0.000575     -0.002769
      6.57145      6.16553      0.89784         0.000226      0.000502      0.001229
      6.95909      4.78448      4.45290         0.001080      0.000961      0.000973
     10.98068     13.87584      8.86277        -0.000991     -0.000217     -0.002009
     11.60259      6.52181      9.47042         0.006370     -0.000966      0.004440
     12.58303      8.87892      9.36698         0.000217      0.001583      0.001769
      8.13991      0.50076      0.21822         0.003215      0.001417     -0.000690
      9.39054      2.91290      3.83273        -0.001023      0.000496     -0.001235
     11.90655     10.48872      6.15007        -0.000584      0.001392     -0.000316
      1.61612      3.60330      0.95002        -0.000751      0.001142      0.000139
      0.78966      1.08072      0.89368        -0.002579      0.001117     -0.001869
      6.39516      6.55461      6.24943         0.002800     -0.001552      0.001934
      5.90869      9.63797      3.93406        -0.000241      0.000531     -0.000600
      4.41651      6.81563      8.14823         0.000890     -0.001324     -0.002296
      5.18568      8.85783      9.88275        -0.000359      0.000705      0.001359
      3.39125      1.58351      0.20754        -0.002151     -0.001103     -0.000675
      8.59807      8.83961      7.93183        -0.000157      0.000190      0.003634
      8.81049      5.60381      6.10621        -0.002731      0.000661     -0.000569
     13.59606     10.81375      9.26731         0.000799     -0.000639     -0.000004
     14.92891     14.78842      9.13038         0.005401     -0.005780      0.004325
     10.08059      5.54724      0.25642         0.001445     -0.001510     -0.000808
     11.28241      8.18144      3.64830        -0.001283      0.000681     -0.001527
      3.44299      4.68718      4.34365        -0.000303     -0.000423      0.000397
      4.00474      7.00658     10.04603        -0.002155      0.002984      0.002202
     11.84206      5.13125     10.26860        -0.004740      0.001480     -0.005294
     13.53979      9.68494     10.30966         0.000648     -0.005406      0.005336
      7.51827      6.02791      5.26667         0.000945     -0.000811     -0.001964
      4.69374      7.14258      3.25133         0.000675      0.000111      0.003721
      4.68011      3.80941      1.59646         0.004047     -0.000154     -0.005123
      6.77297     11.83907      9.53245         0.000476     -0.000307      0.001342
      4.68821      4.06825      7.01662         0.001384     -0.000575      0.000376
     10.54838     10.94253      8.76661         0.000856      0.001835      0.002164
     11.32631      7.46585      6.66769         0.000607     -0.000792      0.004670
     12.44292     10.76894      3.16243         0.001921      0.000970     -0.000740
      8.23096      3.35791      1.10751        -0.001939      0.002460     -0.001854
      2.45439      1.86931      3.61148        -0.001641      0.001042     -0.002417
      7.08914      9.41191      1.09885         0.000689     -0.000594     -0.001474
      5.40820      9.30979      6.93162         0.001634     -0.000316      0.001703
      8.04744      6.14417      9.17866        -0.004441      0.000118     -0.000106
     13.29586     13.21714      6.70066        -0.000283     -0.000147      0.000235
      8.91804      9.95838      4.98228         0.001162      0.002813      0.000945
     10.37072      5.54813      3.13484        -0.001730     -0.001925     -0.000423
     10.77827      8.48021      0.48207         0.000110     -0.003106     -0.002561
 -----------------------------------------------------------------------------------
    total drift:                                0.000336     -0.001639      0.003431
```

The levels, in eV, are:

```
on the mesh  k = 0.0000 0.0000 0.5000  spin 2  highest filled 1.4755  lowest empty 3.7193
on the mesh  k = 0.0000 0.5000 0.0000  spin 2  highest filled 1.4707  lowest empty 3.7185
at an edge   k = 0.0000 0.0000 0.0000  spin 1  highest filled 1.2218  lowest empty 3.8072
at an edge   k = 0.0000 0.0000 0.5000  spin 1  highest filled 1.2437  lowest empty 3.8198
at an edge   k = 0.0000 0.0000 0.0000  spin 2  highest filled 1.4750  lowest empty 3.7380
at an edge   k = 0.0000 0.0000 0.5000  spin 2  highest filled 1.4754  lowest empty 3.7193
```

The gap is 3.7185 − 1.4755 = 2.2430 eV.

At a misfit of +2.0% the points were:

```
point 1
DAV:  35    -0.581388508861E+03   -0.37643E-06   -0.27879E-06  4845   0.134E-02
   1 F= -.58138851E+03 E0= -.58138851E+03  d E =-.727204E-56  mag=     1.0000
  in kB     -11.77019   -12.66588    -6.56842    -0.64310     0.11717     0.22788
  largest force 251.9 meV/Å
point 2
DAV:  21    -0.581462091255E+03   -0.82585E-06   -0.19045E-05  4515   0.211E-02
   1 F= -.58146209E+03 E0= -.58146209E+03  d E =-.453446E-53  mag=     1.0000
  in kB      -6.44371    -7.53260    -2.74862    -0.79932     0.03675     0.07253
  largest force 109.2 meV/Å
point 3
DAV:  25    -0.581462493940E+03   -0.13604E-05   -0.15596E-05  4950   0.198E-02
   1 F= -.58146249E+03 E0= -.58146249E+03  d E =-.294418E-55  mag=     1.0000
  in kB      -6.22810    -6.83596    -2.11495    -0.81467    -0.06822     0.02584
  largest force 171.0 meV/Å
point 4
DAV:  11    -0.581473835603E+03    0.93478E-07   -0.58583E-06  5565   0.223E-02
   1 F= -.58147384E+03 E0= -.58147384E+03  d E =-.369550E-55  mag=     1.0000
  in kB      -6.09928    -7.11490    -2.40216    -0.92031    -0.01931     0.07553
  largest force 33.9 meV/Å
point 5
DAV:  11    -0.581477789193E+03    0.65750E-06   -0.34295E-06  5490   0.267E-02
   1 F= -.58147779E+03 E0= -.58147779E+03  d E =-.149922E-56  mag=     1.0000
  in kB      -5.71923    -7.00511    -2.56217    -0.99726     0.04151     0.04952
  largest force 22.9 meV/Å
point 6
DAV:  12    -0.581479712177E+03    0.42971E-06   -0.17551E-05  7560   0.439E-02
   1 F= -.58147971E+03 E0= -.58147971E+03  d E =-.878658E-62  mag=     1.0000
  in kB      -4.77304    -6.63771    -2.76920    -1.27796     0.01324     0.15977
  largest force 55.7 meV/Å
point 7
DAV:   8    -0.581482465205E+03    0.32809E-06   -0.16318E-05  7635   0.291E-02
   1 F= -.58148247E+03 E0= -.58148247E+03  d E =-.670539E-59  mag=     1.0000
  in kB      -4.98633    -6.46611    -2.54277    -1.16661     0.08657    -0.05225
  largest force 28.2 meV/Å
point 8
DAV:  10    -0.581481937895E+03   -0.58964E-06   -0.10298E-05  7275   0.206E-02
   1 F= -.58148194E+03 E0= -.58148194E+03  d E =-.310054E-56  mag=     1.0000
  in kB      -5.18128    -6.53432    -2.50227    -1.10851    -0.05358     0.05660
  largest force 24.4 meV/Å
point 9
DAV:  10    -0.581482852969E+03   -0.23337E-05   -0.76551E-06  6525   0.177E-02
   1 F= -.58148285E+03 E0= -.58148285E+03  d E =-.569974E-59  mag=     1.0000
  in kB      -5.04991    -6.51692    -2.59908    -1.15570     0.00864     0.03344
  largest force 9.2 meV/Å
```

The last point's cell, positions and forces are:

```
  volume of cell :     1138.10
      direct lattice vectors                 reciprocal lattice vectors
     9.988156654  0.110388022 -0.005821233     0.100520784 -0.036763494 -0.007027183
     4.021666264 10.994750100  0.007915201    -0.001035418  0.091362962 -0.044070517
     2.574615422  5.050054976 10.408822174     0.000057005 -0.000090036  0.096101932

 POSITION                                       TOTAL-FORCE (eV/Angst)
 -----------------------------------------------------------------------------------
      4.17165      9.86332      0.61376         0.000279      0.002064     -0.001121
      2.54392      5.71110      0.68893         0.000163     -0.000285      0.001226
      9.75287     11.72525      2.07618        -0.000934      0.000683      0.001657
      8.75135      7.52773      4.52201        -0.001652      0.003318      0.000956
      7.37840     12.51950      6.45990        -0.002018      0.000964     -0.000719
      3.87356      5.18066      9.39571        -0.000867     -0.000057      0.001374
      6.56177      6.63705      0.96781        -0.001382     -0.000063     -0.001316
      7.74443      5.13724      4.41205        -0.002148      0.001067     -0.001000
     11.63223     14.41455      8.85311         0.000271     -0.001212     -0.000490
     12.14712      6.81840      9.46047        -0.004557      0.000549      0.000309
     13.07184      9.23437      9.40886        -0.000108     -0.000733      0.000440
      8.50176      0.53033      0.55610        -0.000501     -0.001199     -0.000685
     10.06507      2.91337      3.95583        -0.000993     -0.000279      0.000196
     12.11490     11.14598      6.18438        -0.000576     -0.002072     -0.000379
      1.57593      3.70365      0.93543        -0.000275     -0.001745      0.000896
      0.77029      1.16272      0.84962        -0.000939     -0.000048     -0.000441
      7.10074      6.70772      6.36320        -0.002380      0.000188      0.001138
      6.32727     10.02908      3.90557         0.000748     -0.000489     -0.001295
      4.41312      7.21481      7.74282         0.000287     -0.000877      0.000198
      5.29312      9.16860      9.54849         0.002911     -0.001489     -0.000845
      5.92878      6.72634     10.30927         0.000772     -0.000234      0.000294
      8.94486      9.23670      8.32263        -0.003399      0.001015     -0.001096
      9.51669      5.74881      6.22320        -0.001838      0.001453      0.000446
     14.16154     11.16473      9.23271        -0.000869     -0.000585      0.000419
     15.63547     15.48893      9.20462         0.000710      0.000475      0.000886
     10.43938      5.72752      0.59544        -0.001216     -0.000810      0.000063
     12.11136      8.39997      3.78028         0.000493     -0.000006     -0.000687
      4.07062      4.57271      3.98504        -0.001002     -0.000122      0.000692
      4.16850      7.33040      9.70574         0.001263      0.001352      0.001631
     12.45805      5.40859     10.21240         0.005081     -0.002021     -0.004789
     14.12943     10.01902     10.26599         0.007228      0.003152      0.004748
      8.26941      6.27823      5.37962        -0.001571     -0.001491     -0.002203
      5.22472      7.26922      3.53415        -0.000392     -0.000042     -0.001238
      4.86345      4.00181      1.05723         0.001214      0.000066     -0.000208
      7.02054     12.45296      9.39742         0.002487     -0.001844     -0.000367
      5.08873      4.28119      6.83909        -0.000762     -0.000236      0.000333
     11.05317     11.44037      8.94746        -0.000385     -0.001599     -0.002761
     11.69122      8.11397      6.81849         0.001307     -0.002886     -0.000976
     13.30150     11.09119      3.41454         0.000440     -0.000521     -0.000811
      8.57369      3.50257      1.52526         0.003010      0.002183      0.003441
      2.78116      1.91222      3.34770         0.000174      0.000865      0.000579
      7.23014      9.86534      0.96392         0.001291      0.002420      0.002245
      6.07540      9.57743      6.88484         0.004641      0.000260      0.001333
      8.77399      6.19332      9.23548        -0.003449     -0.003238     -0.002406
     13.89277     13.60848      6.83472         0.000873      0.000727      0.000210
      9.39946     10.52759      4.90711         0.002197      0.003508      0.002345
     11.25398      5.59978      3.43946        -0.002582      0.000263     -0.001372
     11.21923      8.82984      0.84051        -0.001046     -0.000388     -0.000849
 -----------------------------------------------------------------------------------
    total drift:                                0.004082      0.004355     -0.005512
```

The levels, in eV, are:

```
on the mesh  k = 0.0000 0.0000 0.0000  spin 2  highest filled 1.2939  lowest empty 3.5683
on the mesh  k = 0.0000 0.0000 0.5000  spin 2  highest filled 1.2937  lowest empty 3.5445
at an edge   k = 0.0000 0.0000 0.0000  spin 1  highest filled 0.9311  lowest empty 3.6338
at an edge   k = 0.0000 0.0000 0.5000  spin 1  highest filled 0.9589  lowest empty 3.6064
at an edge   k = 0.0000 0.0000 0.0000  spin 2  highest filled 1.2939  lowest empty 3.5683
at an edge   k = 0.0000 0.0000 0.5000  spin 2  highest filled 1.2938  lowest empty 3.5445
```

The gap is 3.5445 − 1.2939 = 2.2506 eV.

The stress that the unstrained cell keeps does work on any strain, which would favour one sign. So the strain energy is the energy less V₀ σ₀:ε, where ε is the whole strain of the relaxed cell. Together, the points are:

| misfit (%) | energy (meV/atom) | strain energy (meV/atom) | from the elastic tensor (meV/atom) | mean tension in the plane (GPa) | strain along the normal (%) | space group | gap (eV) | cell's moment (μB) | largest atom's moment (μB) |
| --- | --- | --- | --- | --- | --- | --- | --- | --- | --- |
| -2.0 | 1.19 | 1.17 | 1.12 | -0.415 | 1.41 | P1 | 2.243 | 1.00 | 0.90 |
| 0.0 | 0.00 | 0.00 | 0.00 | 0.000 | 0.00 | P1 | 2.242 | 1.00 | 0.90 |
| 2.0 | 0.95 | 0.98 | 1.12 | 0.330 | -1.46 | P1 | 2.251 | 1.00 | 0.91 |

The elastic tensor gives this plane a biaxial modulus M of 19.4 GPa, an energy of M e² per volume, and a strain along the normal of -0.73 e. The strain energies depart from that as the response stops being linear.

A strain can split a band edge or change which band it is, so the gap's slope is given for each side, from the unstrained point and the nearest other. For each 1% by which the misfit rises it is -1 meV when squeezed and +4 meV when stretched.

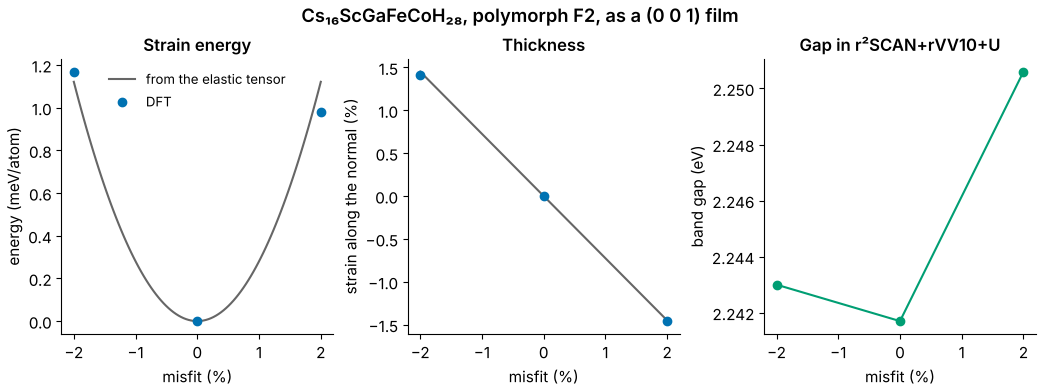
The strain energy of polymorph F2 when its (0 0 1) plane is stretched or squeezed equally in all directions (left), and its strain along the normal (middle) and its gap in DFT (right). The grey lines are what the elastic tensor predicts.

Between 0.00 and 0.75 GPa an atom of Cs moves by 0.78 Å, so the structure has rearranged, and any fits, slopes and changes of lengths use only the points before that.

Too few pressures are left for a fit.

### How far to trust it

These runs follow this polymorph alone, in its own cell and symmetry, so they would miss most transitions. These gaps are those of r²SCAN+rVV10+U, which are usually too small, so their changes mean more than their sizes.

## Ideal strength of Cs16ScGaFeCoH28, polymorph F2

The ideal strength is the highest stress that a perfect crystal bears before it gives way. A real one fails at its flaws far sooner, but the ideal strength sets the limit, and shows which bonds go first and whether shear or tension is the easier way to fail.

This polymorph has several orderings, and the values are for one of them: F2-1, 48 atoms in P1, standing for 64% of the weight at 300 K.

The settings and the unstrained structure are those of the elastic constants: VASP with plane waves up to 600 eV and r²SCAN+rVV10 with a Hubbard U of 1.5 eV on Fe's d shell (fitted to HSE06's moment), in a cell of 48 atoms with a 2×2×2 k-mesh. There is no spin–orbit coupling. The spins are in the lowest collinear order that was found for this structure. A load is applied in steps, each to the last one's relaxed cell. One strain is imposed, and the other five and the atoms relax until those stresses match the unstrained cell's, to forces under 10 meV/Å, or 20 after eight points. A relaxation starts from a guess in the open learned potential PET-OMat, where that stays near the start. That guess could break a bond too soon, so where the stress falls by over 3% straight after its highest, the step is done again without it. A load ends once its stress has fallen by about 2% from its highest, or after twelve steps, or at a step that doesn't settle. So only the first peak is found, which may be a slip or a change of structure rather than a fracture. The first pull is across the most widely spaced planes. The shear slides the most widely spaced planes along their shortest repeat, in one sense only. The cell keeps whatever symmetry the load leaves it, so a weaker way of failing that breaks that symmetry, or needs a larger cell, would be missed. The numbers of k-points and of points in the Fourier grids stay as they were, so along a stretch the k-mesh gets finer and the grids coarser.

For each point the listings have VASP's last cycle, its energy in eV and its stress, and then the largest force. The stress is in kbar, in the order xx, yy, zz, xy, yz, zx, and is positive in compression. In the tables it is multiplied by −0.1 and resolved on the load. It is the true stress, and the strain is the engineering one. Normal stresses first have the finite basis's offset taken off, which is 0.259 GPa, with tension positive, times the unstrained volume over the cell's own. The unstrained cell keeps a stress of -0.002 -0.005 0.002 0.001 0.000 0.001 GPa, with tension positive and in the order xx, yy, zz, yz, xz, xy. Indices are the conventional cell's, and Cartesian directions refer to the Cartesian frame of the conventional cell's vectors. The unstrained cell's last point was:

```
DAV:  14    -0.581528671135E+03   -0.14952E-08   -0.40385E-08  2850   0.260E-03
   1 F= -.58152867E+03 E0= -.58152867E+03  d E =-.611099E-14  mag=     1.0000
  in kB      -2.56311    -2.53294    -2.60164    -0.01111    -0.00917    -0.00224
```

Gaps are followed on the k-mesh alone, whose points are in the calculated cell's reciprocal vectors, so the true one may be smaller.

The levels, in eV, are:

```
on the mesh  k = 0.0000 0.0000 0.5000  spin 2  highest filled 1.3847  lowest empty 3.6264
```

The gap is 3.6264 − 1.3847 = 2.2417 eV.

### The pull across (0 0 1)

In Cartesian axes the pull is along (0.01, 0.00, 1.00). Each step adds a strain of 4% to the last cell. At step 2 the stress fell when the relaxation started from the guess, so that run is set aside, and from that step on the listings are of runs without one.

Step 1:

```
point 1
DAV:  49    -0.581338152905E+03   -0.22920E-06   -0.77944E-07  3780   0.633E-03
   1 F= -.58133815E+03 E0= -.58133815E+03  d E =-.430930E-56  mag=     1.0000
  in kB      -6.49271    -6.55507   -15.63951    -0.18467     0.03970    -0.02369
  largest force 334.5 meV/Å
point 2
DAV:  13    -0.581439457646E+03   -0.23492E-05   -0.11375E-05  5775   0.253E-02
   1 F= -.58143946E+03 E0= -.58143946E+03  d E =-.127360E-72  mag=     1.0000
  in kB      -2.60119    -2.50364    -8.37246     0.05669    -0.05643    -0.05567
  largest force 58.0 meV/Å
point 3
DAV:  13    -0.581444666263E+03   -0.15105E-06   -0.44456E-06  5280   0.215E-02
   1 F= -.58144467E+03 E0= -.58144467E+03  d E =-.105319E-76  mag=     1.0000
  in kB      -2.52387    -2.38016    -8.21196    -0.01903    -0.01542    -0.14637
  largest force 28.1 meV/Å
point 4
DAV:  11    -0.581447067993E+03    0.21760E-06   -0.89065E-06  5355   0.342E-02
   1 F= -.58144707E+03 E0= -.58144707E+03  d E =-.273194E-78  mag=     1.0000
  in kB      -2.57829    -2.52842    -8.25862    -0.04111    -0.00757    -0.13544
  largest force 23.3 meV/Å
point 5
DAV:  11    -0.581449624212E+03   -0.12723E-05   -0.18386E-05  6255   0.345E-02
   1 F= -.58144962E+03 E0= -.58144962E+03  d E =-.211491E-84  mag=     1.0000
  in kB      -2.61105    -2.56475    -8.18259    -0.01149     0.05468    -0.09389
  largest force 20.5 meV/Å
point 6
DAV:  26    -0.581450997074E+03   -0.50809E-06   -0.94094E-06  4905   0.182E-02
   1 F= -.58145100E+03 E0= -.58145100E+03  d E =-.118490E-10  mag=     1.0000
  in kB      -2.54478    -2.50508    -7.85080    -0.06068     0.03412    -0.01264
  largest force 27.9 meV/Å
point 7
DAV:  10    -0.581451762249E+03   -0.28397E-06   -0.31483E-06  3855   0.224E-02
   1 F= -.58145176E+03 E0= -.58145176E+03  d E =-.406091E-84  mag=     1.0000
  in kB      -2.51648    -2.43279    -7.82488    -0.02373     0.03390    -0.04172
  largest force 12.1 meV/Å
point 8
DAV:   7    -0.581451994524E+03   -0.84118E-06   -0.12101E-05  7725   0.345E-02
   1 F= -.58145199E+03 E0= -.58145199E+03  d E =-.626007E-82  mag=     1.0000
  in kB      -2.60161    -2.56391    -7.91553     0.01426    -0.02473    -0.03723
  largest force 6.4 meV/Å
```

The last point's cell, positions and forces are:

```
  volume of cell :     1128.51
      direct lattice vectors                 reciprocal lattice vectors
     9.644595126  0.151849939 -0.129732620     0.104213889 -0.038262877 -0.005468526
     3.931954909 10.715610241 -0.044940818    -0.002039818  0.093895219 -0.041741524
     2.381851912  4.921653068 10.954586730     0.001225813 -0.000067936  0.091049957

 POSITION                                       TOTAL-FORCE (eV/Angst)
 -----------------------------------------------------------------------------------
      4.07436      9.56105      0.58905        -0.000583     -0.001340      0.001190
      2.57238      5.66234      0.72767         0.000234      0.000267      0.000930
      9.48599     11.52314      2.32723         0.000116     -0.001359      0.000779
      8.12182      7.25845      4.51825        -0.000275      0.002641     -0.004093
      6.96237     12.25903      6.77814        -0.000522     -0.000099      0.000144
      3.76859      4.97713      9.99234         0.000430     -0.001232     -0.000416
      6.55657      6.26992      0.93586        -0.001297     -0.000020     -0.001379
      7.17866      4.86103      4.78356        -0.001427     -0.000607     -0.000814
     11.17183     14.10117      9.16866         0.000496      0.000176      0.000559
     11.72419      6.68896      9.82596        -0.003529      0.003399     -0.001611
     12.70708      9.05521      9.74945        -0.000044      0.000715     -0.002259
      8.17285      0.58213      0.33386        -0.002893      0.002493     -0.000158
      9.52241      2.96463      3.96797         0.000678      0.000193     -0.000121
     12.02267     10.70911      6.38833        -0.000085     -0.000753      0.000104
      1.63021      3.64688      0.93957        -0.000073      0.000053      0.002077
      0.78570      1.12075      0.86874         0.001739      0.001258      0.001119
      6.62807      6.65636      6.55928        -0.002197      0.000437      0.003639
      6.02421      9.76176      4.07805        -0.000590      0.000071      0.000590
      4.44139      6.95835      8.36999         0.000961      0.001102     -0.000222
      5.26707      8.97994     10.12789         0.002043     -0.000226      0.000518
      3.39601      1.61100      0.08495         0.002348     -0.000480      0.002885
      8.73170      9.01839      8.19610         0.001731     -0.001645     -0.000770
      9.05213      5.72708      6.37764         0.000220     -0.001873      0.000896
     13.74032     10.98820      9.62951         0.001970      0.000903     -0.001537
     15.10087     15.09718      9.51985        -0.000111     -0.001044     -0.002145
     10.13941      5.66328      0.36743        -0.000526      0.000938      0.000404
     11.50224      8.29047      3.84309        -0.000982      0.000404     -0.000157
      3.61864      4.65804      4.39459        -0.000911     -0.000205      0.000240
      4.08823      7.12551     10.29053        -0.003976     -0.003967     -0.003091
     11.97435      5.28882     10.61639         0.004335      0.002195      0.003642
     13.69452      9.85392     10.66818        -0.001855      0.001526     -0.001305
      7.73725      6.12546      5.56151         0.000818     -0.003356      0.004582
      4.91554      7.15852      3.44160         0.001586     -0.000192     -0.000250
      4.67360      3.83104      1.52282        -0.000487      0.000557      0.000126
      6.87526     12.03359      9.80432         0.000842      0.000831      0.000245
      4.76850      4.17716      7.22945        -0.000705      0.000028     -0.000722
     10.71352     11.13062      9.10896         0.001155      0.000054      0.000385
     11.45181      7.69497      6.96538         0.000567      0.001575      0.001844
     12.60360     10.93659      3.31595         0.000488      0.001045     -0.000785
      8.31260      3.46629      1.27338         0.001880     -0.004474     -0.002445
      2.56084      1.86993      3.73840        -0.000037      0.000341     -0.001331
      7.10615      9.60702      1.09527        -0.000381      0.000864     -0.000089
      5.55427      9.44119      7.16703        -0.000277     -0.000675      0.000498
      8.27322      6.23363      9.45397         0.000493     -0.001621      0.000268
     13.43293     13.42612      6.90132        -0.001276      0.000225     -0.000236
      9.05609     10.10772      5.16816         0.000034      0.001134      0.000145
     10.56753      5.63548      3.29561        -0.001492     -0.000274     -0.000751
     10.87737      8.65457      0.59349         0.001368      0.000018     -0.001121
 -----------------------------------------------------------------------------------
    total drift:                               -0.002072      0.002097      0.014506
```

The levels, in eV, are:

```
on the mesh  k = 0.0000 0.0000 0.0000  spin 2  highest filled 1.3089  lowest empty 3.5559
on the mesh  k = 0.0000 0.0000 0.5000  spin 2  highest filled 1.3089  lowest empty 3.5366
```

The gap is 3.5366 − 1.3089 = 2.2277 eV.

Step 2:

```
point 1
DAV:  32    -0.581110748661E+03   -0.93730E-05   -0.11566E-05  4952   0.302E-02
   1 F= -.58111075E+03 E0= -.58111075E+03  d E =-.128829E-15  mag=     1.0001
  in kB      -6.69740    -6.49292   -19.01505    -0.25097     0.08628    -0.74571
  largest force 339.8 meV/Å
point 2
DAV:  32    -0.581110731076E+03   -0.64955E-06   -0.18929E-05  5240   0.301E-02
   1 F= -.58111073E+03 E0= -.58111073E+03  d E =-.119920E-15  mag=     1.0001
  in kB      -6.69370    -6.48992   -19.01523    -0.25022     0.08838    -0.74400
  largest force 339.9 meV/Å
point 3
DAV:  32    -0.581110729879E+03   -0.16260E-06   -0.19435E-05  5224   0.305E-02
   1 F= -.58111073E+03 E0= -.58111073E+03  d E =-.981245E-16  mag=     1.0001
  in kB      -6.69076    -6.48718   -19.01247    -0.25025     0.08859    -0.74387
  largest force 339.9 meV/Å
point 4
DAV:  32    -0.581110730456E+03   -0.20709E-06   -0.19276E-05  5208   0.305E-02
   1 F= -.58111073E+03 E0= -.58111073E+03  d E =-.771965E-16  mag=     1.0001
  in kB      -6.69125    -6.48767   -19.01300    -0.25026     0.08861    -0.74383
  largest force 339.9 meV/Å
point 5
DAV:  26    -0.581224648316E+03   -0.19231E-05   -0.69253E-06  4552   0.165E-02
   1 F= -.58122465E+03 E0= -.58122465E+03  d E =-.820579E-22  mag=     1.0000
  in kB      -2.88253    -2.51990   -12.54188    -0.00605     0.09026    -0.00602
  largest force 145.5 meV/Å
point 6
DAV:  49    -0.581224717934E+03   -0.68949E-06   -0.28746E-06  5016   0.140E-02
   1 F= -.58122472E+03 E0= -.58122472E+03  d E =-.355017E-16  mag=     1.0001
  in kB      -2.86232    -2.49211   -12.53722    -0.01794     0.08568    -0.00013
  largest force 143.7 meV/Å
point 7
DAV:  53    -0.581235612851E+03    0.93198E-06   -0.50325E-06  4368   0.171E-02
   1 F= -.58123561E+03 E0= -.58123561E+03  d E =-.217969E-82  mag=     1.0000
  in kB      -2.48626    -2.42334   -11.84946    -0.09271    -0.04077    -0.03125
  largest force 89.7 meV/Å
point 8
DAV:  28    -0.581243552319E+03    0.12298E-05   -0.93360E-06  5080   0.210E-02
   1 F= -.58124355E+03 E0= -.58124355E+03  d E =-.841710E-11  mag=     1.0000
  in kB      -2.22347    -2.47513   -11.31600    -0.11102    -0.00843     0.10628
  largest force 40.1 meV/Å
point 9
DAV:  28    -0.581249221755E+03   -0.16402E-05   -0.19076E-05  4680   0.293E-02
   1 F= -.58124922E+03 E0= -.58124922E+03  d E =-.299821E-12  mag=     1.0000
  in kB      -2.62196    -2.66600   -10.85554     0.00039    -0.02203    -0.14627
  largest force 86.0 meV/Å
point 10
DAV:  25    -0.581252789870E+03   -0.18326E-05   -0.75081E-06  4776   0.187E-02
   1 F= -.58125279E+03 E0= -.58125279E+03  d E =-.491179E-11  mag=     1.0000
  in kB      -2.59162    -2.43506   -10.80955    -0.00340     0.02956    -0.19772
  largest force 26.8 meV/Å
point 11
DAV:  11    -0.581254682391E+03   -0.89479E-06   -0.62397E-06  5896   0.236E-02
   1 F= -.58125468E+03 E0= -.58125468E+03  d E =-.175527E-11  mag=     1.0000
  in kB      -2.46943    -2.36810   -10.86292    -0.07177     0.02868    -0.08972
  largest force 39.8 meV/Å
point 12
DAV:  58    -0.581250056461E+03    0.64725E-06   -0.60202E-06  5232   0.168E-02
   1 F= -.58125006E+03 E0= -.58125006E+03  d E =-.126245E-15  mag=     1.0000
  in kB      -2.57597    -2.66924   -11.11829    -0.08825     0.14988    -0.19529
  largest force 71.8 meV/Å
point 13
DAV:  26    -0.581251563534E+03   -0.19469E-05   -0.60160E-06  4792   0.185E-02
   1 F= -.58125156E+03 E0= -.58125156E+03  d E =-.151578E-15  mag=     1.0000
  in kB      -2.53397    -2.12492   -10.66343    -0.01503    -0.09831    -0.04003
  largest force 83.2 meV/Å
point 14
DAV:  26    -0.581255161265E+03   -0.28709E-06   -0.37254E-06  3432   0.168E-02
   1 F= -.58125516E+03 E0= -.58125516E+03  d E =-.169178E-13  mag=     1.0000
  in kB      -2.47579    -2.27175   -10.68873    -0.02628    -0.06124    -0.03698
  largest force 33.2 meV/Å
point 15
DAV:  28    -0.581257363042E+03   -0.49785E-06   -0.36680E-06  3832   0.193E-02
   1 F= -.58125736E+03 E0= -.58125736E+03  d E =-.797339E-13  mag=     1.0000
  in kB      -2.52649    -2.50992   -10.55516    -0.07896    -0.00855    -0.06812
  largest force 16.0 meV/Å
```

The last point's cell, positions and forces are:

```
  volume of cell :     1149.56
      direct lattice vectors                 reciprocal lattice vectors
     9.449945214  0.101822149 -0.162036459     0.106142500 -0.037723171 -0.004938663
     3.797059693 10.690846630 -0.053299818    -0.001701155  0.093941845 -0.040178979
     2.275695216  4.912176336 11.388731378     0.001502212 -0.000097065  0.087547787

 POSITION                                       TOTAL-FORCE (eV/Angst)
 -----------------------------------------------------------------------------------
      3.91678      9.56729      0.57712        -0.001712     -0.002673      0.007920
      2.50608      5.67600      0.72860        -0.000531      0.000153      0.000488
      9.12441     11.59618      2.64740        -0.001487      0.001259      0.002739
      7.79002      7.05912      4.60546        -0.000764     -0.000186      0.002877
      6.72513     12.25321      7.21463        -0.000603     -0.001403      0.002390
      3.66283      4.96195     10.42722        -0.001999      0.001470      0.008007
      6.40839      6.19415      1.00291         0.001284      0.000515      0.001677
      6.88565      4.68078      5.13578        -0.001491      0.003335     -0.002289
     10.84787     13.99671      9.44960        -0.000859     -0.001651     -0.001102
     11.42861      6.62983     10.16273        -0.001596     -0.002167     -0.008562
     12.42179      8.98998     10.08837        -0.001028     -0.000792      0.000335
      7.95406      0.54976      0.26628         0.010760     -0.002635     -0.007422
      9.31377      2.92920      4.02191         0.000421      0.000200      0.000455
     11.79853     10.57500      6.56916         0.000469     -0.000329     -0.001484
      1.58329      3.65035      0.90668        -0.000231     -0.002428     -0.000109
      0.76609      1.14390      0.83657        -0.002400      0.002895      0.002320
      6.39852      6.63723      6.75222         0.000101     -0.000560     -0.000739
      5.82654      9.75439      4.27190         0.000007      0.001488      0.000993
      4.39508      6.94210      8.78709        -0.001891     -0.000433      0.000275
      5.16829      8.98727     10.56458        -0.000699      0.001087     -0.000829
      3.42139      1.61523      0.01423         0.001839      0.000577      0.005653
      8.61817      8.85023      8.25642        -0.000295     -0.000689     -0.002005
      8.82107      5.69946      6.54622        -0.002188     -0.001845     -0.000380
     13.42020     10.92825      9.99914         0.001039      0.000362      0.000094
     14.67314     15.01277      9.88461         0.001228     -0.006624     -0.002731
      9.88925      5.59063      0.26950        -0.000587     -0.000923     -0.000955
     11.14507      8.25246      3.86908        -0.001671      0.001682     -0.002683
      3.30961      4.86033      4.85773        -0.003295      0.002877      0.002453
      3.98469      7.12261     10.69330         0.004743      0.000456     -0.003391
     11.66278      5.24338     10.99025        -0.005599      0.014983     -0.001256
     13.36805      9.79526     11.03880        -0.000293     -0.001047     -0.001453
      7.46757      6.01764      5.75959         0.013527     -0.003440     -0.006795
      4.72334      7.15564      3.58072        -0.002119      0.000720     -0.000055
      4.47792      3.78434      1.71184        -0.001810     -0.000175      0.000885
      6.69160     12.07114     10.25194         0.001871     -0.003643      0.000556
      4.60566      4.18184      7.63687        -0.001101      0.003146      0.006834
     10.43326     10.99028      9.33509        -0.000621     -0.000873     -0.001279
     11.30573      7.50791      7.09563         0.000204     -0.000879     -0.001792
     12.27351     10.88774      3.33529         0.000285     -0.002345      0.005195
      8.11554      3.37730      1.21462        -0.006416     -0.002924     -0.004776
      2.60385      1.93392      4.30775         0.001713     -0.000634     -0.004933
      6.89276      9.70249      1.24816         0.002968      0.002634      0.000516
      5.43420      9.42857      7.51600         0.000825     -0.001072      0.001174
      8.05555      6.21131      9.63827         0.005495      0.002359      0.002029
     13.02122     13.37085      7.04448        -0.001604     -0.000353      0.001048
      8.87166      9.88729      5.31232         0.000236      0.000160     -0.000623
     10.20547      5.62103      3.26832        -0.003386      0.001005      0.000243
     10.56037      8.55992      0.47395        -0.000738     -0.000642      0.000486
 -----------------------------------------------------------------------------------
    total drift:                                0.010617     -0.004470     -0.002356
```

The levels, in eV, are:

```
on the mesh  k = 0.0000 0.0000 0.0000  spin 2  highest filled 1.2168  lowest empty 3.4563
on the mesh  k = 0.5000 0.0000 0.5000  spin 2  highest filled 1.2127  lowest empty 3.4355
```

The gap is 3.4355 − 1.2168 = 2.2187 eV.

Step 3:

```
point 1
DAV:  28    -0.580844431373E+03    0.24938E-05   -0.12799E-04  6792   0.754E-02
   1 F= -.58084443E+03 E0= -.58084443E+03  d E =-.258442E-74  mag=     1.0002
  in kB      -6.19881    -6.18101   -19.98830    -0.28714     0.25659    -0.83702
  largest force 383.5 meV/Å
point 2
DAV:  20    -0.580975870180E+03   -0.21647E-05   -0.11690E-05  4792   0.255E-02
   1 F= -.58097587E+03 E0= -.58097587E+03  d E =-.236945E-83  mag=     1.0000
  in kB      -3.25768    -2.89892   -13.84685    -0.15588     0.12437    -0.08229
  largest force 102.2 meV/Å
point 3
DAV:  24    -0.580998382996E+03   -0.15047E-05   -0.66276E-06  4552   0.181E-02
   1 F= -.58099838E+03 E0= -.58099838E+03  d E =-.214360E-82  mag=     1.0000
  in kB      -2.25050    -1.97184   -12.05555    -0.14872     0.12101    -0.16273
  largest force 63.7 meV/Å
point 4
DAV:  13    -0.581014648632E+03   -0.73983E-06   -0.23142E-05  6848   0.298E-02
   1 F= -.58101465E+03 E0= -.58101465E+03  d E =-.260338E-12  mag=     1.0000
  in kB      -2.21428    -2.01481   -11.55621    -0.19047     0.11248    -0.22560
  largest force 47.9 meV/Å
point 5
DAV:  41    -0.581014689525E+03   -0.16080E-05   -0.22414E-05  5400   0.283E-02
   1 F= -.58101469E+03 E0= -.58101469E+03  d E =-.445461E-15  mag=     1.0000
  in kB      -2.23332    -2.05403   -11.51738    -0.16124     0.10626    -0.22265
  largest force 49.8 meV/Å
point 6
DAV:  29    -0.581028657063E+03   -0.19416E-05   -0.92446E-06  5384   0.168E-02
   1 F= -.58102866E+03 E0= -.58102866E+03  d E =-.514093E-13  mag=     1.0000
  in kB      -2.78533    -2.17633   -11.60975    -0.20559     0.12880    -0.28459
  largest force 46.1 meV/Å
point 7
DAV:  18    -0.581047586613E+03   -0.22043E-05   -0.12783E-05  5056   0.258E-02
   1 F= -.58104759E+03 E0= -.58104759E+03  d E =-.458727E-14  mag=     1.0000
  in kB      -3.37609    -2.68067   -11.42213    -0.20181    -0.00566    -0.29392
  largest force 52.0 meV/Å
point 8
DAV:  20    -0.581070599319E+03   -0.18827E-05   -0.12623E-05  4560   0.229E-02
   1 F= -.58107060E+03 E0= -.58107060E+03  d E =-.482926E-16  mag=     1.0000
  in kB      -3.67539    -2.99555   -10.85253    -0.16827    -0.10837    -0.27321
  largest force 76.0 meV/Å
point 9
DAV:  17    -0.581094654467E+03   -0.12723E-05   -0.74559E-06  5864   0.212E-02
   1 F= -.58109465E+03 E0= -.58109465E+03  d E =-.489655E-20  mag=     1.0000
  in kB      -3.40545    -2.94694    -9.98795    -0.11117    -0.17385    -0.19489
  largest force 74.4 meV/Å
point 10
DAV:  25    -0.581094119783E+03   -0.12141E-04   -0.12310E-04  6464   0.771E-02
   1 F= -.58109412E+03 E0= -.58109412E+03  d E =-.535232E-13  mag=     1.0004
  in kB      -2.00524    -1.59218    -8.49134    -0.04900    -0.25079    -0.18899
  largest force 68.4 meV/Å
point 11
DAV:  18    -0.581100691149E+03   -0.12956E-05   -0.12639E-05  5192   0.227E-02
   1 F= -.58110069E+03 E0= -.58110069E+03  d E =-.157348E-22  mag=     1.0000
  in kB      -4.19649    -3.49461    -9.85911     0.05109     0.31050    -0.07313
  largest force 119.7 meV/Å
point 12
DAV:  16    -0.581128136575E+03   -0.22752E-05   -0.11602E-05  4968   0.284E-02
   1 F= -.58112814E+03 E0= -.58112814E+03  d E =-.679488E-25  mag=     1.0000
  in kB      -3.73383    -3.42440    -9.27813    -0.09079     0.33867    -0.28603
  largest force 48.1 meV/Å
point 13
DAV:  22    -0.581154129482E+03   -0.61500E-06   -0.35843E-06  4720   0.173E-02
   1 F= -.58115413E+03 E0= -.58115413E+03  d E =-.177364E-28  mag=     1.0000
  in kB      -2.59701    -2.54691    -8.36276     0.01154     0.09609    -0.32827
  largest force 73.2 meV/Å
point 14
DAV:  19    -0.581174510879E+03   -0.15351E-05   -0.86428E-06  5248   0.215E-02
   1 F= -.58117451E+03 E0= -.58117451E+03  d E =-.895631E-13  mag=     1.0000
  in kB      -1.96117    -1.89918    -7.91347     0.00985    -0.07263    -0.22827
  largest force 66.7 meV/Å
point 15
DAV:  19    -0.581197404532E+03   -0.13758E-05   -0.99130E-06  5200   0.220E-02
   1 F= -.58119740E+03 E0= -.58119740E+03  d E =-.675691E-12  mag=     1.0000
  in kB      -1.81155    -1.84852    -7.84858     0.06263    -0.25251    -0.14497
  largest force 43.5 meV/Å
point 16
DAV:  20    -0.581226254077E+03   -0.64609E-06   -0.39670E-06  5248   0.155E-02
   1 F= -.58122625E+03 E0= -.58122625E+03  d E =-.820936E-25  mag=     1.0000
  in kB      -2.29348    -2.50166    -8.21303     0.15176    -0.25725    -0.04794
  largest force 60.0 meV/Å
point 17
DAV:  14    -0.581253035928E+03   -0.56910E-06   -0.79321E-06  5528   0.302E-02
   1 F= -.58125304E+03 E0= -.58125304E+03  d E =-.231823E-25  mag=     1.0000
  in kB      -3.14609    -3.22287    -8.90174     0.25302    -0.10983    -0.07025
  largest force 60.5 meV/Å
point 18
DAV:  22    -0.581282301682E+03   -0.23314E-05   -0.20984E-05  4808   0.224E-02
   1 F= -.58128230E+03 E0= -.58128230E+03  d E =-.348466E-24  mag=     1.0000
  in kB      -3.30081    -3.53204    -9.13291     0.16392     0.00173    -0.02587
  largest force 52.8 meV/Å
point 19
DAV:  33    -0.581282267061E+03   -0.22765E-05   -0.20126E-05  5040   0.307E-02
   1 F= -.58128227E+03 E0= -.58128227E+03  d E =-.120093E-18  mag=     1.0000
  in kB      -3.42674    -3.67243    -9.18526     0.18757    -0.01493    -0.04766
  largest force 54.9 meV/Å
point 20
DAV:  12    -0.581310607885E+03    0.89170E-06   -0.23649E-05  6456   0.422E-02
   1 F= -.58131061E+03 E0= -.58131061E+03  d E =-.873359E-17  mag=     1.0000
  in kB      -2.68761    -2.68957    -9.13277     0.18769    -0.13688    -0.21049
  largest force 39.8 meV/Å
point 21
DAV:  21    -0.581333061418E+03   -0.76848E-06   -0.41129E-06  4712   0.156E-02
   1 F= -.58133306E+03 E0= -.58133306E+03  d E =-.884069E-13  mag=     1.0000
  in kB      -2.14941    -2.28234    -9.05882     0.12343    -0.13890    -0.15565
  largest force 36.2 meV/Å
```

The last point's cell, positions and forces are:

```
  volume of cell :     1119.23
      direct lattice vectors                 reciprocal lattice vectors
     8.727275711  0.094873693 -0.652410085     0.115118129 -0.037173957  0.001748630
     3.508177280 10.859207760 -0.100127253    -0.004001734  0.093011681 -0.040005318
     1.482431178  5.146587807 11.817440964     0.006321466 -0.001264204  0.084378268

 POSITION                                       TOTAL-FORCE (eV/Angst)
 -----------------------------------------------------------------------------------
      3.72504      9.74698      0.57839         0.000171      0.015283      0.012675
      2.48217      5.73987      0.78278         0.002033     -0.003918     -0.001379
      7.99037     12.13412      3.54015         0.000257      0.001369      0.022294
      6.55390      7.10660      4.44395        -0.000820     -0.001454     -0.002926
      6.00155     12.42237      7.48716        -0.000274     -0.004361     -0.010443
      3.20189      5.18801     11.03980         0.009435     -0.005846      0.006048
      6.08703      6.48329      1.15940         0.012940      0.010321     -0.002874
      5.59719      4.82318      5.25640        -0.001499      0.009409      0.005284
      9.66816     14.17028      8.80246         0.004260     -0.006287     -0.015450
     10.32446      6.77328      9.99783        -0.000127      0.012992      0.011563
     11.17647      9.15945      9.92593         0.006780      0.004958      0.007028
      7.44118      0.48288     -0.27406        -0.004529      0.008496      0.000041
      7.64548      3.21124      3.18950        -0.002663      0.011592     -0.006866
     10.59009     10.51142      6.23700        -0.007410     -0.004896      0.004072
      1.57636      3.71564      0.93194         0.005798      0.003664      0.001215
      0.80380      1.20990      0.92101        -0.003416     -0.012290      0.003696
      5.28822      6.92922      6.70278         0.007154      0.006308     -0.006610
      4.87724     10.12298      4.37439        -0.007676      0.002994      0.001987
      3.96739      7.13707      9.37844         0.004725     -0.002864     -0.001921
      4.58706      9.25807     11.18068         0.009251     -0.002870      0.003911
      3.74408      1.64487      0.20305         0.017962     -0.009812      0.005711
      7.71365      8.83886      8.44723        -0.001688      0.006884      0.001855
      7.65369      5.86312      6.43130         0.009011     -0.005661     -0.000879
     12.11555     11.12519      9.88863         0.000201     -0.005934      0.006796
     13.31973     15.33575      9.69664        -0.002707     -0.004008      0.000640
      9.19431      5.59384     -0.43109         0.005325      0.001395      0.002701
      9.35327      8.72501      2.67112        -0.007053     -0.001572     -0.000300
      2.29709      5.34153      5.32045        -0.002404      0.000742      0.001976
      3.47176      7.36171     11.26782        -0.003149     -0.011199      0.009227
      1.66668      5.35781     11.58603         0.016287     -0.012788     -0.026213
      3.23884      9.94090     11.61476         0.010722     -0.004257      0.013498
      6.27561      6.18598      5.70115        -0.019459      0.003198      0.002421
      3.62824      7.56503      3.54950        -0.000422     -0.001184     -0.000931
      4.49365      3.96896      2.38895        -0.005379      0.005246     -0.001101
      5.91195     12.46690     10.70980         0.006178      0.003758     -0.004263
      3.54333      4.38056      8.00916         0.000081     -0.008442     -0.000342
      9.29326     11.25045      8.81760         0.008122      0.000444      0.000401
     10.15387      7.55077      7.11608        -0.004516     -0.000953      0.004983
     10.85319     11.22623      2.66761        -0.011842      0.008184     -0.013362
      7.23077      3.49209     -0.07570        -0.009626     -0.004703     -0.011207
      1.89896      2.24729      4.56256        -0.014576      0.004787     -0.032811
      6.54929      9.96772      1.74145        -0.002027     -0.006245      0.004099
      4.68698      9.69898      7.96714        -0.004205      0.003703      0.006740
      6.85597      6.17044      9.45383         0.006356      0.004577      0.004450
     11.12237     13.55673      6.16950        -0.008487     -0.014315     -0.015590
      7.72207      9.87139      5.36164        -0.013076      0.000593      0.012809
      8.76076      5.84581      2.57226         0.002105     -0.001825     -0.002681
      9.72410      8.54295     -0.42319        -0.006123      0.006785      0.000028
 -----------------------------------------------------------------------------------
    total drift:                                0.002934     -0.001321      0.002955
```

The levels, in eV, are:

```
on the mesh  k = 0.0000 0.0000 0.0000  spin 2  highest filled 1.3578  lowest empty 3.6651
on the mesh  k = 0.5000 0.0000 0.0000  spin 1  highest filled 1.0428  lowest empty 3.5781
```

The gap is 3.5781 − 1.3578 = 2.2203 eV.

The table follows the longest of each kind of bond that the unstrained crystal has, which are the contacts within 1.2 times an atom's nearest distance and under 1 Å longer than the sum of the covalent radii, or else under 1.1 times that sum, counting only a cation's distances to anions. Together, the steps are:

| strain (%) | stress (GPa) | energy (meV/atom) | volume (Å³/atom) | space group | gap on the mesh (eV) | cell's moment (μB) | largest atom's moment (μB) | longest Co–H (Å) | longest Cs–H (Å) | longest Fe–H (Å) | longest Ga–H (Å) | longest Sc–H (Å) |
| --- | --- | --- | --- | --- | --- | --- | --- | --- | --- | --- | --- | --- |
| 0.00 | 0.002 | 0.00 | 23.127 | P1 | 2.242 | 1.00 | 0.90 | 1.575 | 3.576 | 1.637 | 1.597 | 2.185 |
| 4.00 | 0.537 | 1.60 | 23.511 | P1 | 2.228 | 1.00 | 0.91 | 1.577 | 3.920 | 1.638 | 1.598 | 2.203 |
| 8.16 | 0.806 | 5.65 | 23.949 | P1 | 2.219 | 1.00 | 0.91 | 1.575 | 4.491 | 1.635 | 1.597 | 2.212 |
| 12.63 | 0.650 | 4.08 | 23.317 | P1 | 2.220 | 1.00 | 0.92 | 1.576 | 6.075 | 1.646 | 1.593 | 2.202 |

In the relaxed steps the other five stresses stay within 0.039 GPa of the unstrained cell's. The first step's rise in stress over its strain is 13.4 GPa, where the elastic tensor, calculated separately, gives 14.7 for a very small one. The work of a step is the mean of stress times volume at its two ends, times its logarithmic strain, summed over the components. Up to step 2 that comes to 5.4 meV per atom, against a rise in energy of 5.7.

The highest stress is 0.81 GPa, at step 2, so the peak lies at a strain between 4.0 and 12.6%. If the curve bends downwards, no step rises by more than the one before it, so the peak is at most 2 × 0.806 − 0.537 = 1.07 GPa. The strength is then 0.81 to 1.07 GPa. At step 3 the bond that has stretched most in proportion, which need not be the longest, is Cs–H, from 3.51 Å at rest to 6.07. By the last relaxed step a new bond has formed, Cs–H, from 4.39 Å at rest to 3.05, so the structure is rearranging and not only stretching. A contact that was no bond at rest counts as a new one once it comes from beyond 1.25 to within 1.15 times its atom's nearest distance at rest, or from beyond 1.5 to within 1.2, if it is then under 1 Å longer than the sum of the covalent radii.

### The shear on (0 0 −1) along [1 0 0]

In Cartesian axes the plane's normal is (-0.01, 0.00, -1.00), and the side that it faces slides along (1.00, 0.01, -0.01). Each step adds a strain of 5.3% to the last cell. Step 2, where the stress falls, started without a guess.

Step 1:

```
point 1
DAV:  39    -0.581368876572E+03   -0.50857E-06   -0.44983E-06  4650   0.140E-02
   1 F= -.58136888E+03 E0= -.58136888E+03  d E =-.255384E-16  mag=     1.0000
  in kB      -3.15757    -1.95255    -2.33313     0.33742     0.56526     8.64138
  largest force 477.8 meV/Å
point 2
DAV:  26    -0.581484800342E+03   -0.83886E-06   -0.45184E-06  4350   0.146E-02
   1 F= -.58148480E+03 E0= -.58148480E+03  d E =-.103635E-19  mag=     1.0000
  in kB      -2.40117    -2.22424    -2.39308    -0.09551     0.17597     2.31454
  largest force 57.1 meV/Å
point 3
DAV:  25    -0.581486768775E+03   -0.70956E-06   -0.28438E-06  4290   0.143E-02
   1 F= -.58148677E+03 E0= -.58148677E+03  d E =-.205417E-17  mag=     1.0000
  in kB      -2.44611    -2.49295    -2.68316     0.00079     0.02708     1.91144
  largest force 84.7 meV/Å
point 4
DAV:  20    -0.581494029546E+03   -0.23549E-05   -0.23590E-06  4635   0.872E-03
   1 F= -.58149403E+03 E0= -.58149403E+03  d E =-.913402E-16  mag=     1.0000
  in kB      -2.78784    -2.71679    -2.67736     0.03325    -0.09021     1.96734
  largest force 49.3 meV/Å
point 5
DAV:  23    -0.581496314481E+03   -0.17244E-05   -0.82121E-06  5370   0.172E-02
   1 F= -.58149631E+03 E0= -.58149631E+03  d E =-.132530E-18  mag=     1.0000
  in kB      -2.78536    -2.62433    -2.61509     0.05266    -0.01540     1.92501
  largest force 46.2 meV/Å
point 6
DAV:  11    -0.581500042938E+03   -0.19664E-05   -0.10099E-05  4995   0.326E-02
   1 F= -.58150004E+03 E0= -.58150004E+03  d E =-.303502E-20  mag=     1.0000
  in kB      -2.64021    -2.51430    -2.66220     0.02035     0.06679     1.73738
  largest force 34.5 meV/Å
point 7
DAV:  19    -0.581503905607E+03   -0.20354E-05   -0.12642E-05  5175   0.200E-02
   1 F= -.58150391E+03 E0= -.58150391E+03  d E =-.819185E-18  mag=     1.0000
  in kB      -2.58972    -2.53924    -2.81041    -0.00856     0.03049     1.25687
  largest force 47.8 meV/Å
point 8
DAV:  26    -0.581507243559E+03   -0.20833E-06   -0.10131E-05  4230   0.162E-02
   1 F= -.58150724E+03 E0= -.58150724E+03  d E =-.139546E-17  mag=     1.0000
  in kB      -2.62865    -2.53867    -2.76589    -0.03757     0.03820     1.19343
  largest force 19.5 meV/Å
point 9
DAV:  25    -0.581508838389E+03   -0.10348E-05   -0.18153E-06  4395   0.119E-02
   1 F= -.58150884E+03 E0= -.58150884E+03  d E =-.896029E-20  mag=     1.0000
  in kB      -2.56689    -2.63993    -2.72259    -0.10322     0.02248     1.01209
  largest force 42.1 meV/Å
point 10
DAV:  20    -0.581509960125E+03   -0.16383E-05   -0.97103E-06  4815   0.154E-02
   1 F= -.58150996E+03 E0= -.58150996E+03  d E =-.113702E-22  mag=     1.0000
  in kB      -2.63320    -2.66440    -2.73000    -0.06925    -0.01939     0.79027
  largest force 25.1 meV/Å
point 11
DAV:  11    -0.581510546124E+03   -0.22482E-05   -0.97316E-06  5655   0.302E-02
   1 F= -.58151055E+03 E0= -.58151055E+03  d E =-.639485E-25  mag=     1.0000
  in kB      -2.60771    -2.56332    -2.69495    -0.04713    -0.05682     0.58108
  largest force 28.7 meV/Å
point 12
DAV:   7    -0.581510827016E+03   -0.19046E-05   -0.75043E-06  6930   0.245E-02
   1 F= -.58151083E+03 E0= -.58151083E+03  d E =-.497336E-24  mag=     1.0000
  in kB      -2.54972    -2.48116    -2.57188     0.03679     0.01042     0.59320
  largest force 8.7 meV/Å
```

The last point's cell, positions and forces are:

```
  volume of cell :     1096.96
      direct lattice vectors                 reciprocal lattice vectors
     9.618150811  0.087119618 -0.080667603     0.104303008 -0.037204119 -0.000485284
     3.849853956 10.792556199  0.049043286    -0.001212991  0.093288531 -0.043877182
     1.840347776  5.020897074 10.624196214     0.000797553 -0.000713122  0.094323628

 POSITION                                       TOTAL-FORCE (eV/Angst)
 -----------------------------------------------------------------------------------
      4.04451      9.59861      0.68682        -0.000293     -0.000123     -0.000171
      2.53360      5.68813      0.83893        -0.001728     -0.001325      0.000568
      9.36869     11.69232      2.37146         0.000026     -0.001539      0.000006
      7.71656      7.37730      4.41967         0.001708      0.006478     -0.005618
      6.66988     12.30438      6.69070        -0.000416     -0.000056      0.000287
      3.39424      5.07576      9.79548         0.002975     -0.000321     -0.000604
      6.60099      6.30695      1.07028        -0.000609      0.000828     -0.001931
      6.72592      4.98612      4.54341        -0.002216     -0.002489     -0.001395
     10.62013     14.19973      8.96566         0.000234     -0.000849      0.000180
     11.30397      6.66070      9.49594         0.001146      0.000403      0.001165
     12.25313      9.08749      9.44920         0.001291      0.001297      0.001785
      8.16617      0.44007      0.19273        -0.006025      0.000964      0.000475
      9.16175      2.96927      3.83333        -0.000623     -0.000517      0.000517
     11.69437     10.71931      6.27290        -0.001019      0.000524     -0.000228
      1.55828      3.68896      1.00702        -0.000687      0.000732      0.000837
      0.73026      1.11813      0.90966        -0.002979      0.000729      0.003735
      6.12278      6.72183      6.35957        -0.003646      0.000115      0.003275
      5.72886      9.88041      4.02965         0.000373      0.000798      0.000362
      4.18789      7.01870      8.23632         0.002062      0.000654     -0.002919
      4.81656      9.07758      9.97529         0.000819     -0.000219     -0.000562
      3.35227      1.65819      0.44331         0.001585      0.000187      0.002010
      8.37826      8.98870      8.11520         0.000197      0.000437     -0.000060
      8.53862      5.75283      6.25424         0.001337      0.000462      0.002314
     13.28164     11.02500      9.39201         0.000594      0.000534     -0.000566
     14.70609     15.12253      9.23878         0.001328     -0.003411     -0.000266
     10.09987      5.61664      0.35162        -0.001115      0.000700     -0.000669
     11.06327      8.35995      3.70062         0.001234     -0.000561     -0.000771
      3.14830      4.86428      4.40187        -0.000626     -0.000501     -0.000625
      3.62187      7.22877     10.09501        -0.000827      0.000428      0.002923
     11.50112      5.27625     10.31283        -0.000232      0.003999     -0.002019
     13.16054      9.90256     10.43899        -0.005440     -0.000545     -0.002218
      7.27090      6.20951      5.39642         0.001897     -0.005030      0.001141
      4.50245      7.34561      3.33298         0.001800     -0.001067      0.000372
      4.66059      3.91812      1.83750         0.000085      0.000809      0.002572
      6.41017     12.13405      9.65489         0.000199      0.000009     -0.000902
      4.31886      4.23385      7.08809         0.001138     -0.001369     -0.001646
     10.21681     11.23585      8.80459         0.001277      0.000412      0.000510
     11.08109      7.63698      6.76016        -0.003446      0.000968      0.000962
     12.28820     10.99602      3.29536         0.000109     -0.000433     -0.000842
      8.16247      3.38036      0.98196         0.005677     -0.004113     -0.003061
      2.24383      1.94044      3.61017         0.000076      0.001593     -0.000019
      7.09937      9.63352      1.30150        -0.000690     -0.000438     -0.001227
      5.14543      9.54792      7.02462         0.000308      0.000110      0.000696
      7.51285      6.31332      9.26771         0.001371      0.000280      0.000771
     12.99705     13.54517      6.82596         0.001075     -0.000135     -0.000017
      8.71291     10.18869      5.10354         0.000222      0.001228      0.002487
     10.08056      5.67637      3.21514        -0.001124     -0.001238     -0.001144
     10.82864      8.59196      0.56176         0.001593      0.000602     -0.000473
 -----------------------------------------------------------------------------------
    total drift:                                0.005712      0.004161     -0.003882
```

The levels, in eV, are:

```
on the mesh  k = 0.0000 0.0000 0.0000  spin 2  highest filled 1.4346  lowest empty 3.7031
on the mesh  k = 0.0000 0.0000 0.5000  spin 2  highest filled 1.4344  lowest empty 3.6826
```

The gap is 3.6826 − 1.4346 = 2.2480 eV.

Step 2:

```
point 1
DAV:  50    -0.581334420254E+03   -0.13682E-05   -0.86471E-06  4575   0.171E-02
   1 F= -.58133442E+03 E0= -.58133442E+03  d E =-.338123E-21  mag=     1.0000
  in kB      -3.55364    -1.82168    -1.66579     0.32335     0.80600     9.03257
  largest force 470.0 meV/Å
point 2
DAV:  24    -0.581441772761E+03   -0.11219E-05   -0.36682E-06  4575   0.108E-02
   1 F= -.58144177E+03 E0= -.58144177E+03  d E =-.588130E-14  mag=     1.0000
  in kB      -2.66444    -2.14187    -2.50273    -0.19919     0.25256     3.33684
  largest force 117.3 meV/Å
point 3
DAV:  21    -0.581445964964E+03   -0.20366E-05   -0.45651E-06  3870   0.121E-02
   1 F= -.58144596E+03 E0= -.58144596E+03  d E =-.247937E-20  mag=     1.0000
  in kB      -2.45930    -2.48570    -2.78852     0.03531     0.05375     2.59116
  largest force 214.3 meV/Å
point 4
DAV:  27    -0.581457082040E+03   -0.16046E-05   -0.91596E-06  5415   0.188E-02
   1 F= -.58145708E+03 E0= -.58145708E+03  d E =-.536939E-17  mag=     1.0000
  in kB      -2.68608    -2.73784    -2.68127     0.10440    -0.10596     2.48204
  largest force 60.5 meV/Å
point 5
DAV:  21    -0.581462457738E+03   -0.18090E-05   -0.39958E-06  4530   0.153E-02
   1 F= -.58146246E+03 E0= -.58146246E+03  d E =-.352598E-20  mag=     1.0000
  in kB      -2.78077    -2.68204    -2.62552     0.03136    -0.00770     2.39930
  largest force 109.1 meV/Å
point 6
DAV:  12    -0.581468089022E+03    0.31347E-06   -0.11573E-05  5955   0.365E-02
   1 F= -.58146809E+03 E0= -.58146809E+03  d E =-.189007E-21  mag=     1.0000
  in kB      -2.73284    -2.62016    -2.57043    -0.02426    -0.03174     2.16963
  largest force 65.1 meV/Å
point 7
DAV:  11    -0.581474689629E+03   -0.19173E-05   -0.15257E-05  6900   0.422E-02
   1 F= -.58147469E+03 E0= -.58147469E+03  d E =-.179161E-20  mag=     1.0000
  in kB      -2.57407    -2.46104    -2.39317     0.04468    -0.03334     1.87652
  largest force 59.5 meV/Å
point 8
DAV:  11    -0.581481337706E+03   -0.11540E-07   -0.14516E-05  6735   0.411E-02
   1 F= -.58148134E+03 E0= -.58148134E+03  d E =-.247902E-22  mag=     1.0000
  in kB      -2.51114    -2.52922    -2.42500     0.03140     0.05948     1.55948
  largest force 80.0 meV/Å
point 9
DAV:  11    -0.581489179101E+03   -0.86348E-06   -0.11695E-05  7005   0.385E-02
   1 F= -.58148918E+03 E0= -.58148918E+03  d E =-.302453E-23  mag=     1.0000
  in kB      -2.53264    -2.66789    -2.48929     0.03723     0.12348     1.12396
  largest force 52.7 meV/Å
point 10
DAV:  14    -0.581496774503E+03   -0.16257E-05   -0.82062E-06  5025   0.262E-02
   1 F= -.58149677E+03 E0= -.58149677E+03  d E =-.841139E-23  mag=     1.0000
  in kB      -2.63265    -2.73485    -2.52790     0.02056     0.15577     0.54463
  largest force 39.3 meV/Å
point 11
DAV:  17    -0.581504782405E+03   -0.23711E-05   -0.21103E-05  6075   0.276E-02
   1 F= -.58150478E+03 E0= -.58150478E+03  d E =-.660577E-21  mag=     1.0000
  in kB      -3.12315    -3.00290    -2.73900    -0.02595     0.22599    -0.32289
  largest force 98.6 meV/Å
point 12
DAV:  18    -0.581509431914E+03   -0.13963E-05   -0.85811E-06  4260   0.195E-02
   1 F= -.58150943E+03 E0= -.58150943E+03  d E =-.908769E-21  mag=     1.0000
  in kB      -2.79471    -2.92556    -2.70630    -0.11022     0.08379    -0.77893
  largest force 67.7 meV/Å
point 13
DAV:  18    -0.581513323947E+03   -0.73951E-06   -0.10671E-05  4755   0.211E-02
   1 F= -.58151332E+03 E0= -.58151332E+03  d E =-.165035E-24  mag=     1.0000
  in kB      -2.75578    -2.50629    -2.66513    -0.13485    -0.25483    -0.90652
  largest force 83.1 meV/Å
point 14
DAV:  17    -0.581516068777E+03   -0.20940E-05   -0.23324E-05  5790   0.300E-02
   1 F= -.58151607E+03 E0= -.58151607E+03  d E =-.736370E-25  mag=     1.0000
  in kB      -2.24192    -2.55362    -2.70600    -0.31463    -0.19199    -1.38208
  largest force 99.2 meV/Å
point 15
DAV:  18    -0.581519193300E+03   -0.68725E-06   -0.41194E-06  4200   0.157E-02
   1 F= -.58151919E+03 E0= -.58151919E+03  d E =-.168161E-23  mag=     1.0000
  in kB      -2.51719    -2.46331    -2.40649     0.05347    -0.08217    -1.21969
  largest force 59.4 meV/Å
point 16
DAV:  48    -0.581519197210E+03   -0.13866E-05   -0.97576E-06  5370   0.192E-02
   1 F= -.58151920E+03 E0= -.58151920E+03  d E =-.205813E-26  mag=     1.0000
  in kB      -2.49850    -2.45563    -2.39920     0.04803    -0.07857    -1.20995
  largest force 59.1 meV/Å
point 17
DAV:   8    -0.581522706082E+03    0.10987E-05   -0.18099E-05  7755   0.449E-02
   1 F= -.58152271E+03 E0= -.58152271E+03  d E =-.295426E-26  mag=     1.0000
  in kB      -2.61861    -2.67757    -2.61909    -0.00327    -0.05384    -1.18896
  largest force 63.4 meV/Å
point 18
DAV:   8    -0.581524500482E+03    0.12514E-05   -0.95437E-06  6900   0.329E-02
   1 F= -.58152450E+03 E0= -.58152450E+03  d E =-.118163E-23  mag=     1.0000
  in kB      -2.75421    -2.65366    -2.84535    -0.12825     0.04830    -1.31525
  largest force 35.2 meV/Å
point 19
DAV:  10    -0.581525708660E+03   -0.17084E-05   -0.31510E-06  4680   0.197E-02
   1 F= -.58152571E+03 E0= -.58152571E+03  d E =-.113368E-22  mag=     1.0000
  in kB      -2.62387    -2.66296    -2.59181    -0.07644    -0.04897    -1.33121
  largest force 22.1 meV/Å
point 20
DAV:  10    -0.581527223589E+03    0.17033E-07   -0.36737E-06  5955   0.185E-02
   1 F= -.58152722E+03 E0= -.58152722E+03  d E =-.142921E-22  mag=     1.0000
  in kB      -2.59850    -2.61559    -2.54008    -0.01873    -0.05733    -1.42747
  largest force 33.1 meV/Å
point 21
DAV:  12    -0.581528895894E+03   -0.46245E-06   -0.24781E-06  5355   0.763E-03
   1 F= -.58152890E+03 E0= -.58152890E+03  d E =-.275514E-21  mag=     1.0000
  in kB      -2.75623    -2.80260    -2.79556     0.00146    -0.02599    -1.64599
  largest force 94.5 meV/Å
point 22
DAV:  11    -0.581531486532E+03    0.49204E-06   -0.23737E-06  5265   0.240E-02
   1 F= -.58153149E+03 E0= -.58153149E+03  d E =-.283187E-21  mag=     1.0000
  in kB      -2.75011    -2.63762    -2.85863     0.09168    -0.00280    -1.91480
  largest force 88.2 meV/Å
point 23
DAV:  11    -0.581534955285E+03    0.69852E-06   -0.37079E-06  6165   0.226E-02
   1 F= -.58153496E+03 E0= -.58153496E+03  d E =-.152932E-20  mag=     1.0000
  in kB      -2.69595    -2.54253    -2.80541     0.13240     0.02359    -2.09344
  largest force 63.3 meV/Å
point 24
DAV:  11    -0.581537723410E+03    0.62228E-06   -0.37857E-06  5760   0.196E-02
   1 F= -.58153772E+03 E0= -.58153772E+03  d E =-.100884E-18  mag=     1.0000
  in kB      -2.65355    -2.71902    -2.80813     0.01709     0.03340    -2.25946
  largest force 85.0 meV/Å
point 25
DAV:  11    -0.581516841784E+03   -0.11207E-05   -0.76352E-06  6780   0.265E-02
   1 F= -.58151684E+03 E0= -.58151684E+03  d E =-.113902E-18  mag=     1.0000
  in kB      -2.33863    -1.96097    -1.75175    -0.02461    -0.22317    -2.19735
  largest force 414.5 meV/Å
point 26
DAV:  12    -0.581539085153E+03    0.12152E-06   -0.10471E-06  4965   0.928E-03
   1 F= -.58153909E+03 E0= -.58153909E+03  d E =-.538513E-19  mag=     1.0000
  in kB      -2.59991    -2.62066    -2.64625    -0.03736    -0.02818    -2.26318
  largest force 32.9 meV/Å
point 27
DAV:   9    -0.581539726423E+03    0.41496E-06   -0.13075E-05  8145   0.289E-02
   1 F= -.58153973E+03 E0= -.58153973E+03  d E =-.139080E-18  mag=     1.0000
  in kB      -2.74684    -2.64413    -2.63938    -0.01053    -0.05354    -2.34798
  largest force 29.4 meV/Å
point 28
DAV:   9    -0.581540016286E+03   -0.15487E-05   -0.25060E-06  4935   0.158E-02
   1 F= -.58154002E+03 E0= -.58154002E+03  d E =-.211818E-19  mag=     1.0000
  in kB      -2.73244    -2.74585    -2.76403     0.00732    -0.04580    -2.35319
  largest force 26.5 meV/Å
point 29
DAV:  10    -0.581540314060E+03   -0.15650E-05   -0.13671E-06  3885   0.129E-02
   1 F= -.58154031E+03 E0= -.58154031E+03  d E =-.174991E-20  mag=     1.0000
  in kB      -2.66221    -2.59174    -2.63618    -0.03580    -0.02904    -2.36771
  largest force 22.6 meV/Å
point 30
DAV:   9    -0.581540349367E+03   -0.13647E-05   -0.83494E-07  3345   0.144E-02
   1 F= -.58154035E+03 E0= -.58154035E+03  d E =-.964198E-21  mag=     1.0000
  in kB      -2.60664    -2.55460    -2.56673    -0.00185    -0.03474    -2.33927
  largest force 13.3 meV/Å
```

The last point's cell, positions and forces are:

```
  volume of cell :     1084.97
      direct lattice vectors                 reciprocal lattice vectors
     9.127702608  0.108707223 -0.076903773     0.110044882 -0.037474702  0.004982689
     3.673201732 10.802118473  0.118233919    -0.001472980  0.093541613 -0.042602237
     1.226472583  5.078562811 11.108580623     0.000777509 -0.001255042  0.090508432

 POSITION                                       TOTAL-FORCE (eV/Angst)
 -----------------------------------------------------------------------------------
      3.85751      9.62295      0.85853        -0.000323      0.001023      0.001308
      2.61150      5.65791      1.00326         0.000191      0.000132      0.000508
      8.20668     12.11505      3.80068        -0.000446      0.000205     -0.002159
      6.33594      6.70179      4.05388        -0.003710     -0.000373     -0.006030
      5.79630     12.39480      7.20564         0.000001     -0.000109     -0.000103
      2.97224      5.05055     10.51872         0.000488     -0.000461      0.000196
      6.98001      6.62535      0.84316        -0.000746      0.000038      0.001416
      5.83608      4.63396      5.55774        -0.000191      0.001141     -0.000140
      9.91322     14.16850      8.86834        -0.000657     -0.000536      0.001139
     10.50905      6.70580      9.97813        -0.000028      0.000494      0.001004
     11.48820      9.06864      9.94538        -0.000180     -0.000759     -0.000184
      7.76599      0.50342      0.13410         0.000816     -0.000095      0.000294
      7.83084      3.28208      3.53742        -0.000300     -0.000006     -0.000580
     10.90401     10.46820      6.39486        -0.000030      0.000508      0.000775
      1.64244      3.64531      1.10896         0.000114     -0.000512      0.000293
      0.79374      1.14379      1.01345        -0.000806     -0.000254      0.000627
      5.35103      7.00665      6.43431         0.000488     -0.002212     -0.001883
      4.96661     10.00231      4.41236        -0.000525      0.000333     -0.000292
      3.83985      6.98815      8.89414         0.000791      0.000107      0.000491
      4.48048      9.07273     10.71374         0.000288     -0.000281      0.000396
      3.72434      1.53026      0.51528        -0.000470     -0.000040     -0.000045
      7.83014      8.92789      8.51188         0.000069     -0.000519      0.001336
      7.80632      6.19509      6.12820         0.011869      0.002953      0.005191
      3.32264     10.89981     10.04615        -0.000389     -0.000365      0.000774
     13.64705     15.22549      9.81537        -0.000586     -0.000678      0.000638
      9.75459      5.55033      0.27076        -0.000418      0.000279      0.000084
      9.62979      8.69040      3.30349        -0.000833      0.000419      0.000255
      2.38637      5.20965      4.99163         0.000328      0.000258      0.000309
      3.28308      7.21524     10.76062         0.001367      0.001359     -0.000682
      1.41009      5.24826     10.94962        -0.000717      0.001359     -0.005584
      3.13273      9.79957     11.09644         0.000050     -0.000506     -0.001550
      6.32406      6.13518      5.53405        -0.009185     -0.001876      0.001553
      3.47508      7.67248      3.56090         0.001379     -0.001662      0.000035
      4.69346      4.02391      2.65301         0.001802      0.002245      0.000716
      5.86075     12.28093     10.28554         0.000543     -0.000364     -0.000283
      3.57369      4.21617      7.60122        -0.000524      0.000154      0.000674
      9.54359     11.26443      8.95580        -0.000106      0.000124     -0.001334
     10.38811      7.49335      7.19575         0.001237      0.000212     -0.000876
     11.07988     11.24513      3.33083         0.000029      0.000101      0.000751
      7.66101      3.50969      0.42298        -0.001587     -0.000076     -0.000608
      1.73099      2.11850      3.91168        -0.000510     -0.000178      0.000340
      6.78535      9.69707      1.95847         0.000655     -0.000091      0.000267
      4.56891      9.63156      7.61542        -0.000411     -0.000542      0.000504
      6.79352      6.24097      9.25066        -0.000507      0.000803     -0.001175
     11.85524     13.63531      6.67563         0.000736      0.000033      0.000186
      7.81586      9.89752      5.59848         0.000784     -0.001219      0.001594
      9.13593      5.82880      3.03628         0.000042     -0.000097      0.000201
     10.21018      8.50828      0.25534         0.000115     -0.000470     -0.000346
 -----------------------------------------------------------------------------------
    total drift:                                0.003028     -0.003715     -0.004392
```

The levels, in eV, are:

```
on the mesh  k = 0.0000 0.0000 0.5000  spin 2  highest filled 1.4950  lowest empty 3.7778
on the mesh  k = 0.5000 0.0000 0.0000  spin 1  highest filled 1.2129  lowest empty 3.7247
```

The gap is 3.7247 − 1.4950 = 2.2297 eV.

The table follows the longest of each kind of bond that the unstrained crystal has, which are the contacts within 1.2 times an atom's nearest distance and under 1 Å longer than the sum of the covalent radii, or else under 1.1 times that sum, counting only a cation's distances to anions. Together, the steps are:

| strain (%) | stress (GPa) | energy (meV/atom) | volume (Å³/atom) | space group | gap on the mesh (eV) | cell's moment (μB) | largest atom's moment (μB) | longest Co–H (Å) | longest Cs–H (Å) | longest Fe–H (Å) | longest Ga–H (Å) | longest Sc–H (Å) |
| --- | --- | --- | --- | --- | --- | --- | --- | --- | --- | --- | --- | --- |
| 0.00 | 0.000 | 0.00 | 23.127 | P1 | 2.242 | 1.00 | 0.90 | 1.575 | 3.576 | 1.637 | 1.597 | 2.185 |
| 5.24 | 0.059 | 0.37 | 22.853 | P1 | 2.248 | 1.00 | 0.91 | 1.574 | 3.888 | 1.636 | 1.597 | 2.204 |
| 10.05 | -0.234 | -0.24 | 22.604 | P1 | 2.230 | 1.00 | 0.92 | 1.578 | 5.638 | 1.642 | 1.598 | 2.210 |

In the relaxed steps the other five stresses stay within 0.008 GPa of the unstrained cell's. The first step's rise in stress over its strain is 1.1 GPa, where the elastic tensor, calculated separately, gives 3.1 for a very small one. The work of a step is the mean of stress times volume at its two ends, times its logarithmic strain, summed over the components. Up to step 1 that comes to 0.2 meV per atom, against a rise in energy of 0.4.

The highest stress is 0.06 GPa, at step 1, so the peak lies at a strain between 0.0 and 10.1%. If the curve bends downwards, no step rises by more than the one before it, so the peak is at most 2 × 0.059 − 0.000 = 0.12 GPa. The strength is then 0.06 to 0.12 GPa. At step 2 the bond that has stretched most in proportion, which need not be the longest, is Cs–H, from 3.51 Å at rest to 5.64. By the last relaxed step a new bond has formed, Cs–H, from 4.39 Å at rest to 3.07, so the structure is rearranging and not only stretching. A contact that was no bond at rest counts as a new one once it comes from beyond 1.25 to within 1.15 times its atom's nearest distance at rest, or from beyond 1.5 to within 1.2, if it is then under 1 Å longer than the sum of the covalent radii.

### All the loads

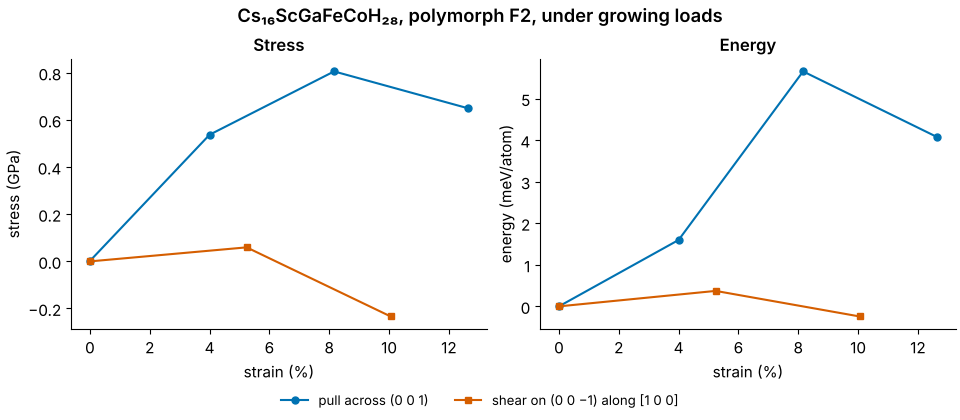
The stress (left) and the energy (right) of polymorph F2 along each load, with the other strains and the atoms relaxed at every step. A curve's peak, which lies near its highest point, is its ideal strength.

In the pull across (0 0 1), step 3 stopped short of the limits, with a force of 36 meV/Å. These strengths are for a perfect crystal at 0 K, with its symmetry kept, and along these loads alone. The weakest direction may be another, and vibrations and flaws would lower them all. Their ranges come from the steps' size alone, and leave out the k-mesh and the functional's error.

